# Simulated properties of NaCr3Cl8O, polymorph F3-1

The nominal charges in NaCr3Cl8O are Na +1, Cr +3, Cl -1 and O -2. A structure search gave the polymorphs and their orderings their names. “The learned potential” is the interatomic potential of that search. Our DFT code, like VASP, is a plane-wave DFT code. r²SCAN+EpsX is a hybrid whose share of exact exchange is set by the crystal's calculated ε∞. These logs supplement a report on the compound, whose other calculations supply the inputs that aren't derived here.

F3-1, an ordered state, as relaxed in r²SCAN+rVV10 with no U, in fractional coordinates:
P1; a 5.854, b 8.023, c 12.429, α 81.0, β 87.6, γ 68.9
Na 0.869 0.204 0.819
Na 0.200 0.723 0.166
Cr 0.471 0.078 0.107
Cr 0.106 0.748 0.779
Cr 0.600 0.848 0.877
Cr 0.256 0.521 0.551
Cr 0.965 0.178 0.206
Cr 0.815 0.404 0.434
Cl 0.334 0.130 0.922
Cl 0.652 0.455 0.260
Cl 0.067 0.573 0.378
Cl 0.106 0.139 0.388
Cl 0.881 0.565 0.848
Cl 0.315 0.695 0.947
Cl 0.364 0.913 0.715
Cl 0.737 0.796 0.062
Cl 0.419 0.471 0.725
Cl 0.965 0.786 0.597
Cl 0.510 0.672 0.474
Cl 0.005 0.352 0.606
Cl 0.756 0.231 0.038
Cl 0.562 0.253 0.510
Cl 0.190 0.361 0.136
Cl 0.707 0.013 0.269
O 0.837 0.936 0.816
O 0.234 0.991 0.168
Na has 6 Cl/O at 2.23–3.00 Å; Cr has 6 Cl/O at 1.85–2.48 Å.
By those neighbours, no two Na share an anion; the Cr polyhedra share edges with one another and form sheets. All the bonds between cations and anions together form a three-dimensional network.

A calculation below may use another cell or other axes, or relax the structure again.

## Magnetism of NaCr3Cl8O, polymorph F3-1

These runs look for the magnetic ground state. They fix a Hubbard U, try several fillings of the open shells, and go on to compare spin orders where there are any to compare.

Starting structure, polymorph F3-1, as r²SCAN+rVV10 relaxed it
atoms  volume (Å³ an atom)
26     20.682

Our DFT code, linear response in r²SCAN+U, polymorph F3-1, in a first state, with U in = Cr 4.0 eV, cell repeated 2×1×1
Crystal: 52 atoms, lattice volume = 1075.439 Å³
Cr (atom 20 and its equivalents): n₀ = 4.3336, χ₀ = -0.2749 eV⁻¹, χ = -0.1398 eV⁻¹, U = 3.512 eV
Cr (atom 21 and its equivalents): n₀ = 4.3395, χ₀ = -0.2756 eV⁻¹, χ = -0.1398 eV⁻¹, U = 3.523 eV
Cr (atom 22 and its equivalents): n₀ = 4.3338, χ₀ = -0.2748 eV⁻¹, χ = -0.1398 eV⁻¹, U = 3.512 eV
Cr (atom 23 and its equivalents): n₀ = 4.3873, χ₀ = -0.2888 eV⁻¹, χ = -0.1426 eV⁻¹, U = 3.549 eV
Cr (atom 24 and its equivalents): n₀ = 4.3396, χ₀ = -0.2755 eV⁻¹, χ = -0.1398 eV⁻¹, U = 3.523 eV
Cr (atom 25 and its equivalents): n₀ = 4.3873, χ₀ = -0.2888 eV⁻¹, χ = -0.1426 eV⁻¹, U = 3.549 eV

Our DFT code, linear response in r²SCAN+U, polymorph F3-1, in the lowest state of the search below, with U in = Cr 3.53 eV, cell repeated 2×1×1
Crystal: 52 atoms, lattice volume = 1075.439 Å³
Cr (atom 20 and its equivalents): n₀ = 4.3479, χ₀ = -0.2794 eV⁻¹, χ = -0.1412 eV⁻¹, U = 3.502 eV
Cr (atom 21 and its equivalents): n₀ = 4.3537, χ₀ = -0.2801 eV⁻¹, χ = -0.1412 eV⁻¹, U = 3.513 eV
Cr (atom 22 and its equivalents): n₀ = 4.3480, χ₀ = -0.2794 eV⁻¹, χ = -0.1412 eV⁻¹, U = 3.502 eV
Cr (atom 23 and its equivalents): n₀ = 4.4001, χ₀ = -0.2931 eV⁻¹, χ = -0.1440 eV⁻¹, U = 3.533 eV
Cr (atom 24 and its equivalents): n₀ = 4.3538, χ₀ = -0.2801 eV⁻¹, χ = -0.1411 eV⁻¹, U = 3.513 eV
Cr (atom 25 and its equivalents): n₀ = 4.4001, χ₀ = -0.2931 eV⁻¹, χ = -0.1440 eV⁻¹, U = 3.533 eV

U by element, polymorph F3-1. The U used comes from the state before the last search, as the mean over that element's sites, and the last column is how far it moves when recalculated in that search's lowest state
element  U used (eV)  from             change (eV)
Cr       3.53         linear response  -0.01

Occupation-matrix control in r²SCAN+U, polymorph F3-1, Cr with 3 electrons: 12 of 12 starts converged, and the lowest 10 end within 1 meV an ion of each other
above lowest (eV an ion)  gap (eV)  moments (μB)
0.0000                    1.57      Cr |m| 2.39 to 2.81

Our DFT code, U-ramping in r²SCAN+U, polymorph F3-1 (some columns)
ramp step   1: up U = 0.0000 eV  F+E_penalty+E_count = -41784.79591889 eV  (n_scf = 21, accepted)
ramp step   2: up U = 0.2500 eV  F+E_penalty+E_count = -41783.92796276 eV  (n_scf = 12, accepted)
ramp step   3: up U = 0.5000 eV  F+E_penalty+E_count = -41783.06563374 eV  (n_scf = 12, accepted)
ramp step   4: up U = 1.0000 eV  F+E_penalty+E_count = -41781.35755741 eV  (n_scf = 12, accepted)
ramp step   5: up U = 1.5000 eV  F+E_penalty+E_count = -41779.67118782 eV  (n_scf = 12, accepted)
ramp step   6: up U = 2.2500 eV  F+E_penalty+E_count = -41777.18153323 eV  (n_scf = 14, accepted)
ramp step   7: up U = 3.0000 eV  F+E_penalty+E_count = -41774.73898803 eV  (n_scf = 15, accepted)
ramp step   8: up U = 3.5300 eV  F+E_penalty+E_count = -41773.04101744 eV  (n_scf = 14, accepted)

The routes to the ground state at that U, polymorph F3-1. Each is named for its start, which the run is free to leave. The fillings tried have the nominal charge's count of electrons, or one within an electron of it. Where none of them beat the state that the search began with, an element's lowest filling is that state's
route                          E (eV)        gap (eV)  moments (μB)
lowest of all                  -41773.04102  1.565     Cr +2.40,+2.39,+2.40,+2.81,+2.39,+2.81
each element's lowest filling  -41773.04102  1.566     Cr +2.40,+2.39,+2.40,+2.81,+2.39,+2.81
Our code's search              -41773.04102  1.565     Cr +2.40,+2.39,+2.40,+2.81,+2.39,+2.81
U-ramping                      -41773.04102  1.565     Cr +2.40,+2.39,+2.40,+2.81,+2.39,+2.81

Unlike fillings after relaxation of the cell and atoms in r²SCAN+U+D4, polymorph F3-1. The spin orders are calculated on filling 1
state      atoms  volume (Å³ an atom)  space group  E (eV)        gap (eV)  moments (μB)
filling 1  26     21.315               P-1          -41775.45665  1.47      Cr +2.43,+2.43,+2.43,+2.85,+2.43,+2.85
filling 2  26     21.182               P-1          -41770.63121  1.935     Cr +0.83,+2.43,+0.83,+0.97,+2.43,+0.97

The same in HSE06+D4, polymorph F3-1
state      E (eV)        gap (eV)  moments (μB)
filling 1  -41689.42537  2.642     Cr +2.38,+2.38,+2.38,+2.77,+2.38,+2.77
filling 2  -41685.25475  2.728     Cr +0.81,+2.38,+0.81,+0.93,+2.38,+0.93

The primitive cell to which the supercells and wavevectors below refer, and its spins, polymorph F3-1
a =   5.9098   0.0130  -0.0035  (Å; length 5.910)
b =   2.9144   7.5674   0.0248  (Å; length 8.109)
c =   0.5342   1.8495  12.4087  (Å; length 12.557)
element  fractional position   moment (μB)
Cr       0.4714 0.0786 0.1066  +2.44
Cr       0.1069 0.7470 0.7792  +2.43
Cr       0.5995 0.8479 0.8774  +2.44
Cr       0.2557 0.5212 0.5506  +2.85
Cr       0.9641 0.1795 0.2048  +2.43
Cr       0.8153 0.4052 0.4334  +2.85

Collinear spin orders in r²SCAN+U, polymorph F3-1: the lowest 14 of 53, each against parallel spins in its own supercell (rows of the matrix on the primitive cell)
supercell    spins         above parallel (meV a primitive cell)  gap (eV)
100/011/002  uuuuuudddddd  1.524                                  1.46
100/020/001  uuuuuudddddd  11.288                                 1.48
100/010/001  udduuu        24.060                                 1.47
100/020/001  uddduuduuudd  25.474                                 1.50
100/010/001  uuudud        26.646                                 1.45
101/011/002  ududddduduuu  34.241                                 1.54
100/010/001  uddduu        36.279                                 1.53
100/020/001  uuududdddudu  36.410                                 1.49
110/020/001  uududddduduu  37.077                                 1.52
101/010/002  uududddduduu  37.406                                 1.53
100/020/001  uuduuudduddd  42.015                                 1.48
101/010/002  ududddduduuu  43.557                                 1.57
110/020/001  ududddduduuu  43.758                                 1.52
101/011/002  uududddduduu  46.649                                 1.51

The order that is called the lowest from here on, polymorph F3-1
uuuuuu in 100/010/001

Heisenberg fit, E = −Σ J s·s′ over pairs of unit spins within 7.0 Å, polymorph F3-1: 53 orders, rms energy 76.955 meV, rms miss of an order that is left out 0.653 meV
pair   distance (Å)  pairs a cell  J (meV)         error (meV)
Cr–Cr  3.07–3.07     2             14.549          0.038
Cr–Cr  3.43–3.43     1             6.502           0.071
Cr–Cr  3.51–3.51     1             5.330           0.067
Cr–Cr  3.55–3.55     2             5.109           0.035
Cr–Cr  3.58–3.58     1             4.585           0.070
Cr–Cr  3.61–3.61     2             4.534           0.038
Cr–Cr  5.75–5.75     2             0.168           0.038
Cr–Cr  5.79–5.79     2             0.911           0.039
Cr–Cr  5.91–5.91     6             0.304           0.011
Cr–Cr  6.00–6.00     2             0.251           0.038
Cr–Cr  6.02–6.04     4             0.024           0.025
Cr–Cr  6.09–6.10     4             0.145           0.025
Cr–Cr  6.11–6.11     2             0.161           0.035
Cr–Cr  6.16–6.16     2             0.182           0.035
Cr–Cr  6.62–6.62     1             0.060           0.066
Cr–Cr  6.70–6.70     1             -0.060          0.071
Cr–Cr  6.72–6.74     4             0.058           0.029
Cr–Cr  6.76–6.76     2             0.032           0.035
Cr–Cr  6.80–6.81     3             -0.086          0.041
Cr–Cr  6.83–6.83     2             0.014           0.034
Cr–Cr  6.88–6.88     1             not determined
Cr–Cr  6.92–6.92     2             -0.022          0.037
Cr–Cr  6.95–6.95     1             not determined
Cr–Cr  6.98–6.99     4             -0.015          0.034

Classical Monte Carlo on the fitted couplings, without anisotropy, polymorph F3-1. Those that aren't determined keep the damped fit's own values. The order parameter m is the root of the spins' share in their strongest wavevector, and the other columns are the largest cell's. χ is from the net moment's mean square with nothing subtracted, so in a cell with a net moment it grows with the cell
T (K)  m, 288 spins  m, 1152 spins  m, 4320 spins  C (k_B a spin)  χ (μB/T a spin)  net moment / saturation  wavevector
11.1   0.898         0.887          0.880          0.90            448              0.880                    0 0 0
14.7   0.865         0.846          0.839          1.04            306              0.838                    0 0 0
19.5   0.806         0.785          0.782          1.02            201              0.782                    0 0 0
24.1   0.752         0.728          0.712          1.13            135              0.712                    0 0 0
31.9   0.635         0.585          0.571          1.23            65.2             0.570                    0 0 0
42.4   0.421         0.290          0.181          1.30            2.52             0.119                    0 0.1 0
52.4   0.325         0.193          0.113          0.99            0.437            0.056                    0 0.1 0.833
69.5   0.282         0.159          0.089          0.51            0.124            0.034                    0 0.2 0.833
86     0.267         0.148          0.082          0.45            0.0574           0.026                    0 0 0.333

Peaks in that Monte Carlo, polymorph F3-1
spins  peak of m's variance (K)  maximum of smoothed C (K)  its height (k_B a spin)
288    39.07                     36.8                       1.58
1152   37.36                     36.8                       1.73
4320   36.55                     39.5                       1.48
peak of m's variance for 8 sets of couplings drawn from the fit's errors, each cooled through half as many temperatures, 288 spins (K): 38.18, 38.38, 39.84, 39.29, 39.47, 38.29, 38.17, 37.74
their standard deviation (K): 0.75
m at the lowest temperature (2 K), from the smallest cell to the largest: 0.982, 0.980, 0.980
the largest cell's strongest wavevector at the 45 temperatures below the peak: 0 0 0 at 45
its highest m there: 0.980

The lowest order after its own relaxation in r²SCAN+U+D4, polymorph F3-1
state         atoms  volume (Å³ an atom)  space group  E (eV)        gap (eV)  moments (μB)
lowest order  26     21.315               P-1          -41775.45665  1.47      Cr +2.43,+2.43,+2.43,+2.85,+2.43,+2.85



Our DFT code, the lowest of the runs with spin–orbit coupling, polymorph F3-1. Fully relativistic potentials give this energy a zero of its own.
r²SCAN+U gives a shell that isn't half full too little orbital moment, in an f shell by several times, so its orbital and total moments here are unreliable
Magnetization: |M| = 17.9952 μB,  M = (-2.8613, -17.0916, +4.8495) μB
E sigma→0 (E₀):  -41761.283830 eV
--- Hubbard shell moments (per corrected site; Tr N in electrons; μ in μ_B) ---
  shell 0 (Cr): Tr N=4.3277  μ_S=(-0.4785, -2.8593, +0.8112)  μ_L=(+0.0041, +0.0232, -0.0058)  μ=(-0.4743, -2.8361, +0.8054)
  shell 1 (Cr): Tr N=4.3331  μ_S=(-0.4792, -2.8616, +0.8120)  μ_L=(+0.0043, +0.0231, -0.0059)  μ=(-0.4749, -2.8385, +0.8061)
  shell 2 (Cr): Tr N=4.3276  μ_S=(-0.4785, -2.8594, +0.8112)  μ_L=(+0.0041, +0.0232, -0.0058)  μ=(-0.4743, -2.8361, +0.8054)
  shell 3 (Cr): Tr N=4.3778  μ_S=(-0.4939, -2.9499, +0.8371)  μ_L=(+0.0026, +0.0179, -0.0045)  μ=(-0.4913, -2.9320, +0.8326)
  shell 4 (Cr): Tr N=4.3331  μ_S=(-0.4793, -2.8616, +0.8120)  μ_L=(+0.0043, +0.0231, -0.0059)  μ=(-0.4749, -2.8385, +0.8061)
  (the other shells' lines are left out)

Our DFT code, high-frequency dielectric tensor by linear response in HSE06, polymorph F3-1, and the hybrid's share of exact exchange
  3.736   -0.067   -0.040
 -0.067    3.167    0.357
 -0.040    0.357    3.443
3 / trace = 3 / 10.345 = 0.29
Our DFT code warned that the k-mesh looks too coarse for this response.

On the structure relaxed in r2SCAN+EpsX+D4, polymorph F3-1 (26 atoms, P-1, 20.763 Å³ an atom). The gaps are between the points of a coarse k-mesh, and so are upper limits
method and order              E (eV)        gap (eV)  net moment (μB)  moments (μB)
r2SCAN+EpsX+D4, lowest order  -41774.09434  4.538     18.0             Cr +2.37,+2.36,+2.37,+2.75,+2.36,+2.75
HSE06+D4, lowest order        -41689.57394  2.73      18.0             Cr +2.34,+2.33,+2.34,+2.73,+2.33,+2.73

The lowest order's own cell after that relaxation, and its moments over 0.3 μB, polymorph F3-1
a =   5.8494   0.0103  -0.0026  (Å; length 5.849)
b =   2.8813   7.5108   0.0056  (Å; length 8.044)
c =   0.5297   1.8040  12.2974  (Å; length 12.440)
element  fractional position   moment (μB)
Cr       0.4709 0.0782 0.1071  +2.37
Cr       0.1058 0.7478 0.7790  +2.36
Cr       0.6001 0.8482 0.8769  +2.37
Cr       0.2557 0.5214 0.5505  +2.75
Cr       0.9651 0.1786 0.2050  +2.36
Cr       0.8152 0.4051 0.4335  +2.75

### Limits

An order is the lowest only among the collinear ones that were tried, and on the one state of the open shells that they started from. Any temperature is for classical spins with fitted couplings. For an open f shell that isn't half filled, those leave out the shell's large anisotropy, and the temperature is no prediction.

## Thermal expansion and heat capacity of polymorph F3-1

The phonons here are calculated in the learned interatomic potential that was used for the structure search.

A harmonic crystal doesn't expand. A real one does because its frequencies change with strain, so that straining it can lower the phonons' free energy at the cost of some elastic energy. Two routes are taken. The first expands to first order about the static structure, which gives every direction. The second finds the least of the free energy over several volumes, which also gives the bulk modulus against temperature, but it keeps the static shape of the cell at each volume. Neither includes the change of frequency that the phonons' own amplitudes bring.

### Polymorph F3-1

The structure (P-1, 26 atoms) was taken from DFT and relaxed again in the learned potential, since phonons need a structure at rest in the forces that are used. Its volume went from 20.681 to 20.584 Å³ per atom, a change of −0.5%, and the furthest that an atom moved within the cell was 0.383 Å. The conventional cell is then a = 5.847, b = 8.685 and c = 11.750 Å, with α = 79.6°, β = 90.1° and γ = 66.2°.

The force constants come from moving each of the 26 atoms of the primitive cell by ±0.02 Å along three axes, in a supercell of 286 atoms whose shortest repeat is 18.0 Å. On a mesh of 12×8×6 wave vectors, which avoids Γ, the frequencies reach 19.73 THz and average 6.92 THz. As interpolated, the lowest is imaginary, at 0.15i THz, and the 0.01% of the modes that are imaginary or under 0.1 THz are left out of every sum.

The softest interpolated modes were calculated again in supercells that hold their wave vectors, which are given in the conventional cell's reciprocal axes.

| q | Atoms in the supercell | Lowest mode as interpolated (THz) | Calculated directly (THz) |
| --- | --- | --- | --- |
| (0, −1/5, 1/10) | 260 | 0.20i | 0.31 |
| (0, 1/4, −1/8) | 208 | 0.17i | 0.38 |

The mesh's modes are spread as follows, per atom of the crystal. Each mode is divided among the elements by their shares of its kinetic energy.

| Frequency (THz) | All | O | Na | Cl | Cr |
| --- | --- | --- | --- | --- | --- |
| 0.00 to 0.66 | 0.0081 | 0.0003 | 0.0004 | 0.0049 | 0.0026 |
| 0.66 to 1.32 | 0.0427 | 0.0013 | 0.0017 | 0.0265 | 0.0132 |
| 1.32 to 1.97 | 0.1258 | 0.0038 | 0.0054 | 0.0812 | 0.0354 |
| 1.97 to 2.63 | 0.1108 | 0.0030 | 0.0086 | 0.0708 | 0.0285 |
| 2.63 to 3.29 | 0.1922 | 0.0027 | 0.0530 | 0.1094 | 0.0271 |
| 3.29 to 3.95 | 0.2417 | 0.0041 | 0.0491 | 0.1616 | 0.0269 |
| 3.95 to 4.60 | 0.2866 | 0.0046 | 0.0339 | 0.2105 | 0.0375 |
| 4.60 to 5.26 | 0.1715 | 0.0046 | 0.0156 | 0.1174 | 0.0339 |
| 5.26 to 5.92 | 0.1629 | 0.0028 | 0.0204 | 0.1031 | 0.0366 |
| 5.92 to 6.58 | 0.1277 | 0.0030 | 0.0195 | 0.0667 | 0.0385 |
| 6.58 to 7.23 | 0.1810 | 0.0058 | 0.0081 | 0.1492 | 0.0178 |
| 7.23 to 7.89 | 0.2704 | 0.0227 | 0.0039 | 0.2251 | 0.0188 |
| 7.89 to 8.55 | 0.2322 | 0.0251 | 0.0041 | 0.1857 | 0.0174 |
| 8.55 to 9.21 | 0.1744 | 0.0042 | 0.0007 | 0.1218 | 0.0477 |
| 9.21 to 9.86 | 0.1639 | 0.0073 | 0.0038 | 0.0758 | 0.0769 |
| 9.86 to 10.52 | 0.1233 | 0.0058 | 0.0014 | 0.0501 | 0.0659 |
| 10.52 to 11.18 | 0.1360 | 0.0031 | 0.0004 | 0.0514 | 0.0810 |
| 11.18 to 11.84 | 0.0921 | 0.0018 | 0.0003 | 0.0329 | 0.0572 |
| 11.84 to 12.49 | 0.0027 | 0.0001 | 0.0000 | 0.0010 | 0.0016 |
| 17.76 to 18.41 | 0.0769 | 0.0599 | 0.0005 | 0.0003 | 0.0163 |
| 18.41 to 19.07 | 0.0135 | 0.0114 | 0.0000 | 0.0001 | 0.0019 |
| 19.07 to 19.73 | 0.0634 | 0.0533 | 0.0000 | 0.0005 | 0.0096 |

#### Heat capacity and entropy

With x = hν/kT, a mode adds k·x²eˣ/(eˣ − 1)² to the heat capacity, k[x/(eˣ − 1) − ln(1 − e⁻ˣ)] to the entropy, and hν/2 + kT ln(1 − e⁻ˣ) to the free energy. These are averaged over the mesh, and given per atom. The mean square frequency is 63.01 THz², which corresponds to a Debye temperature of (h/k)·√(5⟨ν²⟩/3) = 492 K.

| T (K) | Free energy (meV) | Energy (meV) | Entropy (k) | Cv (k) | Cv (J/(g K)) |
| --- | --- | --- | --- | --- | --- |
| 0 | 42.91 | 42.91 | 0.0000 | 0.0000 | 0.0000 |
| 30 | 42.84 | 43.10 | 0.1037 | 0.2388 | 0.0539 |
| 40 | 42.71 | 43.38 | 0.1960 | 0.4146 | 0.0936 |
| 50 | 42.49 | 43.82 | 0.3088 | 0.6049 | 0.1366 |
| 75 | 41.48 | 45.64 | 0.6443 | 1.0756 | 0.2429 |
| 100 | 39.69 | 48.41 | 1.0111 | 1.4791 | 0.3341 |
| 125 | 37.12 | 51.95 | 1.3766 | 1.7944 | 0.4053 |
| 150 | 33.78 | 56.08 | 1.7258 | 2.0328 | 0.4591 |
| 200 | 24.94 | 65.59 | 2.3582 | 2.3502 | 0.5308 |
| 250 | 13.58 | 76.15 | 2.9047 | 2.5399 | 0.5736 |
| 300 | 0.02 | 87.38 | 3.3792 | 2.6599 | 0.6007 |
| 350 | −15.46 | 99.02 | 3.7956 | 2.7396 | 0.6188 |
| 400 | −32.62 | 110.95 | 4.1652 | 2.7949 | 0.6312 |
| 450 | −51.30 | 123.08 | 4.4968 | 2.8347 | 0.6402 |
| 500 | −71.33 | 135.36 | 4.7971 | 2.8640 | 0.6469 |
| 600 | −115.00 | 160.23 | 5.3231 | 2.9036 | 0.6558 |
| 700 | −162.85 | 185.36 | 5.7727 | 2.9283 | 0.6614 |
| 800 | −214.32 | 210.67 | 6.1648 | 2.9446 | 0.6650 |
| 900 | −268.97 | 236.10 | 6.5123 | 2.9559 | 0.6676 |
| 1000 | −326.46 | 261.61 | 6.8242 | 2.9641 | 0.6694 |

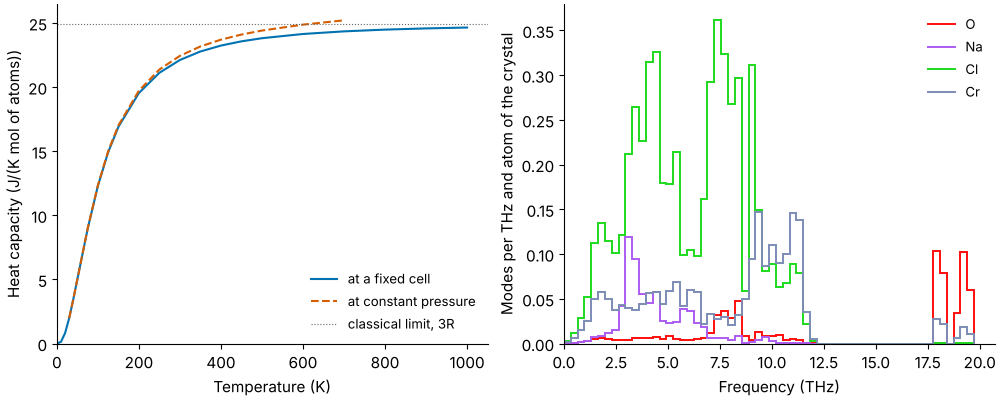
The lattice's heat capacity in F3-1 (left), and the density of the phonons from which it comes, divided among the elements by their shares of each mode's kinetic energy (right). The curve at constant pressure ends before the strain from warming passes 1.7% in the mean or 3% in one direction.

#### Stiffness

The cell was strained by ±0.6% in each of the six Voigt directions, with shears as engineering strains, and its atoms were relaxed each time. x, y and z are the Cartesian axes in which the conventional cell's unit vectors are a = (0.999, 0.041, −0.030), b = (0.365, 0.931, 0.005), c = (0.020, 0.182, 0.983). Stresses are in GPa, and positive in tension.

| Strain | xx | yy | zz | yz | xz | xy | Energy (meV/atom) | Largest shift (Å) |
| --- | --- | --- | --- | --- | --- | --- | --- | --- |
| +xx | 0.514 | 0.112 | 0.115 | 0.050 | −0.018 | 0.009 | 0.202 | 0.008 |
| −xx | −0.524 | −0.116 | −0.118 | −0.050 | 0.020 | −0.008 | 0.201 | 0.008 |
| +yy | 0.111 | 0.197 | 0.160 | 0.055 | 0.008 | −0.011 | 0.079 | 0.017 |
| −yy | −0.117 | −0.211 | −0.167 | −0.055 | −0.009 | 0.014 | 0.080 | 0.017 |
| +zz | 0.115 | 0.159 | 0.239 | 0.088 | −0.015 | 0.004 | 0.096 | 0.013 |
| −zz | −0.119 | −0.167 | −0.253 | −0.087 | 0.014 | −0.005 | 0.099 | 0.013 |
| +yz | 0.049 | 0.054 | 0.085 | 0.121 | −0.005 | 0.001 | 0.049 | 0.008 |
| −yz | −0.050 | −0.056 | −0.088 | −0.122 | 0.005 | −0.001 | 0.049 | 0.008 |
| +xz | −0.019 | 0.007 | −0.015 | −0.005 | 0.112 | 0.071 | 0.046 | 0.009 |
| −xz | 0.018 | −0.009 | 0.014 | 0.005 | −0.111 | −0.072 | 0.046 | 0.009 |
| +xy | 0.009 | −0.012 | 0.004 | 0.002 | 0.072 | 0.081 | 0.034 | 0.009 |
| −xy | −0.008 | 0.012 | −0.006 | −0.001 | −0.071 | −0.082 | 0.034 | 0.009 |

Each column of the stiffness is the difference between two such stresses over 0.012. So C₁₁ = (0.514 − (−0.524))/0.012 = 86.5 GPa. Making the matrix symmetric and giving it the relaxed structure's symmetry changes no entry by more than 0.1 GPa.

| C (GPa) | xx | yy | zz | yz | xz | xy |
| --- | --- | --- | --- | --- | --- | --- |
| xx | 86.5 | 19.0 | 19.4 | 8.3 | −3.1 | 1.4 |
| yy | 19.0 | 33.9 | 27.2 | 9.2 | 1.4 | −2.1 |
| zz | 19.4 | 27.2 | 41.0 | 14.5 | −2.4 | 0.8 |
| yz | 8.3 | 9.2 | 14.5 | 20.2 | −0.9 | 0.3 |
| xz | −3.1 | 1.4 | −2.4 | −0.9 | 18.6 | 11.9 |
| xy | 1.4 | −2.1 | 0.8 | 0.3 | 11.9 | 13.6 |

Its least eigenvalue is 2.3 GPa, so it resists every strain. Its inverse is the compliance S, and one over the sum of S's upper left nine entries is the static bulk modulus under even pressure, 23.9 GPa.

#### Grüneisen parameters

The force constants were calculated again in each of the twelve strained cells. A mode with eigenvector e and angular frequency ω then has γᵢ = −⟨e|∂D/∂εᵢ|e⟩/(2ω²) = −∂ln ω/∂εᵢ, where D is the dynamical matrix, and its volume parameter is the mean of γ along x, y and z. The optical modes at Γ are these. Modes within 0.005 THz share their mean. No separate long-range electric term is added to the phonons, so the splitting of longitudinal from transverse optical modes is missing at Γ and rough near it.

| Mode | THz | Mostly | γ xx | γ yy | γ zz | γ volume |
| --- | --- | --- | --- | --- | --- | --- |
| 4 | 1.52 | Cl 61% | 0.31 | 1.25 | 3.12 | 1.56 |
| 5 | 1.58 | Cl 70% | 2.15 | 1.18 | 1.96 | 1.77 |
| 6 | 1.80 | Cl 59% | 2.24 | 1.20 | 0.47 | 1.30 |
| 7 | 1.83 | Cl 63% | 1.83 | 0.66 | 1.78 | 1.42 |
| 8 | 2.76 | Cl 45% | 0.33 | 1.07 | 2.21 | 1.20 |
| 9 | 2.87 | Cl 58% | 0.61 | 1.84 | 0.85 | 1.10 |
| 10 | 2.91 | Cl 67% | 0.85 | 1.41 | 1.80 | 1.35 |
| 11 | 3.15 | Cl 51% | 1.54 | 2.40 | 0.49 | 1.47 |
| 12 | 3.19 | Cl 65% | 0.68 | 1.37 | 1.84 | 1.30 |
| 13 | 3.20 | Na 57% | 1.56 | 3.12 | 0.23 | 1.64 |
| 14 | 3.27 | Cl 54% | 1.20 | 1.42 | 2.47 | 1.69 |
| 15 | 3.42 | Cl 96% | 0.48 | 0.86 | 0.80 | 0.71 |
| 16 | 3.51 | Cl 65% | 1.00 | 1.48 | 0.85 | 1.11 |
| 17 | 3.56 | Cl 90% | 1.08 | 1.14 | 0.95 | 1.06 |
| 18 | 3.77 | Cl 69% | 0.54 | 1.54 | 1.96 | 1.35 |
| 19 | 3.92 | Cl 87% | 1.18 | 1.00 | 0.38 | 0.85 |
| 20 | 3.97 | Cl 72% | 1.54 | 1.08 | 0.42 | 1.01 |
| 21 | 4.05 | Cl 77% | 1.18 | 0.87 | 0.65 | 0.90 |
| 22 | 4.27 | Cl 64% | 1.10 | 1.08 | 0.93 | 1.04 |
| 23 | 4.43 | Cl 84% | 1.44 | 0.57 | 0.84 | 0.95 |
| 24 | 4.48 | Cl 71% | 1.63 | 1.37 | 0.61 | 1.20 |
| 25 | 4.56 | Cl 78% | 1.41 | 1.04 | 1.31 | 1.25 |
| 26 | 4.57 | Cl 67% | 1.43 | 1.68 | 1.35 | 1.49 |
| 27 | 4.84 | Cl 87% | 0.37 | 0.67 | 0.73 | 0.59 |
| 28 | 5.02 | Cl 91% | 1.32 | 0.92 | 1.16 | 1.13 |
| 29 | 5.07 | Cr 53% | 0.38 | 0.04 | 0.17 | 0.20 |
| 30 | 5.12 | Cl 67% | 0.58 | 0.84 | 0.79 | 0.73 |
| 31 | 5.28 | Cl 53% | 0.57 | 0.75 | 0.64 | 0.65 |
| 32 | 5.29 | Cl 75% | 0.75 | 0.90 | 0.74 | 0.80 |
| 33 | 5.40 | Cl 76% | 0.81 | 0.48 | 0.50 | 0.60 |
| 34 | 5.44 | Cl 42% | 0.87 | 0.57 | 0.83 | 0.76 |
| 35 | 5.92 | Na 41% | 0.98 | 0.38 | 0.84 | 0.74 |
| 36 | 6.32 | Cl 58% | 0.17 | 0.17 | 0.29 | 0.21 |
| 37 | 6.37 | Cl 49% | 0.15 | 0.29 | 0.21 | 0.22 |
| 38 | 6.39 | Cl 41% | 0.73 | 0.46 | 0.65 | 0.61 |
| 39 | 6.83 | Cl 86% | 2.10 | 0.77 | 0.69 | 1.19 |
| 40 | 6.83 | Cl 86% | 2.10 | 0.77 | 0.69 | 1.19 |
| 41 | 7.06 | Cl 79% | 1.38 | 1.05 | 0.77 | 1.07 |
| 42 | 7.14 | Cl 86% | 1.74 | 1.22 | 0.96 | 1.31 |
| 43 | 7.20 | Cl 90% | 1.06 | 0.70 | 0.58 | 0.78 |
| 44 | 7.23 | Cl 73% | 1.09 | 0.43 | 0.46 | 0.66 |
| 45 | 7.36 | Cl 85% | 0.95 | 0.73 | 0.74 | 0.81 |
| 46 | 7.47 | Cl 73% | 0.59 | 0.88 | 0.87 | 0.78 |
| 47 | 7.48 | Cl 96% | 0.95 | 0.67 | 0.73 | 0.79 |
| 48 | 7.65 | Cl 84% | 0.58 | 0.71 | 0.61 | 0.63 |
| 49 | 7.71 | Cl 82% | 1.03 | 0.80 | 0.78 | 0.87 |
| 50 | 7.82 | Cl 84% | 0.60 | 0.62 | 0.53 | 0.58 |
| 51 | 7.87 | Cl 73% | 0.42 | 0.52 | 0.71 | 0.55 |
| 52 | 8.08 | Cl 97% | 1.37 | 0.61 | 0.71 | 0.89 |
| 53 | 8.21 | Cl 66% | 0.50 | 0.79 | 0.93 | 0.74 |
| 54 | 8.29 | Cl 85% | 0.75 | 0.89 | 0.57 | 0.74 |
| 55 | 8.34 | Cl 74% | 1.47 | 0.55 | 0.61 | 0.88 |
| 56 | 8.38 | Cl 88% | 1.33 | 0.61 | 0.66 | 0.87 |
| 57 | 8.65 | Cl 53% | 1.09 | 0.49 | 0.60 | 0.73 |
| 58 | 8.95 | Cl 95% | 0.63 | 0.64 | 0.63 | 0.63 |
| 59 | 8.99 | Cr 50% | 0.94 | 0.52 | 0.65 | 0.70 |
| 60 | 9.20 | Cl 91% | 1.05 | 0.43 | 0.46 | 0.64 |
| 61 | 9.29 | Cl 53% | 0.67 | 0.42 | 0.51 | 0.53 |
| 62 | 9.34 | Cr 51% | 0.72 | 0.56 | 0.72 | 0.67 |
| 63 | 9.40 | Cr 49% | 0.83 | 0.43 | 0.59 | 0.62 |
| 64 | 9.43 | Cr 46% | 0.84 | 0.53 | 0.68 | 0.68 |
| 65 | 9.58 | Cr 53% | 0.82 | 0.51 | 0.62 | 0.65 |
| 66 | 9.80 | Cr 52% | 0.82 | 0.47 | 0.52 | 0.60 |
| 67 | 10.12 | Cr 55% | 0.93 | 0.48 | 0.61 | 0.68 |
| 68 | 10.49 | Cr 55% | 0.80 | 0.40 | 0.40 | 0.53 |
| 69 | 10.59 | Cr 54% | 0.58 | 0.39 | 0.75 | 0.57 |
| 70 | 10.88 | Cr 59% | 0.38 | 0.41 | 0.58 | 0.45 |
| 71 | 10.95 | Cr 64% | 0.37 | 0.34 | 0.58 | 0.43 |
| 72 | 11.08 | Cr 55% | 0.69 | 0.24 | 0.45 | 0.46 |
| 73 | 11.21 | Cr 65% | 0.53 | 0.20 | 0.34 | 0.35 |
| 74 | 11.54 | Cr 61% | 0.86 | 0.37 | 0.49 | 0.57 |
| 75 | 18.01 | O 79% | 1.00 | 0.32 | 0.48 | 0.60 |
| 76 | 18.05 | O 78% | 1.00 | 0.32 | 0.49 | 0.60 |
| 77 | 18.93 | O 85% | 0.77 | 0.32 | 0.41 | 0.50 |
| 78 | 19.13 | O 84% | 0.77 | 0.33 | 0.39 | 0.50 |

Over the whole mesh, with the branches numbered by frequency at each wave vector:

| Branch | Range (THz) | Mean γ | Its standard deviation | Heat capacity at 300 K (k) | Mostly |
| --- | --- | --- | --- | --- | --- |
| 1 | 0.15i to 1.66 | 1.63 | 2.71 | 0.990 | Cl 65% |
| 2 | 0.30 to 1.87 | 1.29 | 0.54 | 0.996 | Cl 65% |
| 3 | 0.43 to 2.05 | 1.40 | 0.52 | 0.995 | Cl 64% |
| 4 | 1.22 to 2.30 | 1.35 | 0.56 | 0.993 | Cl 62% |
| 5 | 1.47 to 2.37 | 1.20 | 0.52 | 0.992 | Cl 63% |
| 6 | 1.68 to 2.57 | 1.01 | 0.32 | 0.990 | Cl 66% |
| 7 | 1.79 to 2.80 | 1.05 | 0.20 | 0.988 | Cl 61% |
| 8 | 2.08 to 2.90 | 1.06 | 0.19 | 0.986 | Cl 58% |
| 9 | 2.38 to 3.01 | 0.98 | 0.19 | 0.984 | Cl 62% |
| 10 | 2.77 to 3.11 | 1.26 | 0.23 | 0.981 | Cl 55% |
| 11 | 2.92 to 3.21 | 1.31 | 0.23 | 0.980 | Cl 57% |
| 12 | 3.09 to 3.30 | 1.38 | 0.30 | 0.978 | Cl 55% |
| 13 | 3.21 to 3.42 | 1.28 | 0.28 | 0.977 | Cl 61% |
| 14 | 3.26 to 3.57 | 1.24 | 0.19 | 0.976 | Cl 63% |
| 15 | 3.34 to 3.69 | 1.20 | 0.22 | 0.975 | Cl 69% |
| 16 | 3.42 to 3.81 | 1.20 | 0.21 | 0.973 | Cl 67% |
| 17 | 3.49 to 3.90 | 1.13 | 0.19 | 0.972 | Cl 71% |
| 18 | 3.62 to 3.98 | 1.17 | 0.25 | 0.970 | Cl 65% |
| 19 | 3.76 to 4.09 | 1.09 | 0.19 | 0.968 | Cl 71% |
| 20 | 3.82 to 4.14 | 0.97 | 0.19 | 0.966 | Cl 73% |
| 21 | 3.93 to 4.31 | 0.89 | 0.17 | 0.965 | Cl 74% |
| 22 | 3.99 to 4.37 | 0.96 | 0.20 | 0.963 | Cl 74% |
| 23 | 4.17 to 4.43 | 0.98 | 0.18 | 0.962 | Cl 76% |
| 24 | 4.25 to 4.53 | 1.02 | 0.18 | 0.960 | Cl 74% |
| 25 | 4.31 to 4.63 | 1.09 | 0.16 | 0.959 | Cl 74% |
| 26 | 4.35 to 4.71 | 1.11 | 0.20 | 0.957 | Cl 73% |
| 27 | 4.45 to 4.91 | 1.03 | 0.21 | 0.956 | Cl 70% |
| 28 | 4.56 to 5.04 | 0.99 | 0.18 | 0.952 | Cl 71% |
| 29 | 4.79 to 5.15 | 0.84 | 0.17 | 0.949 | Cl 66% |
| 30 | 4.94 to 5.26 | 0.79 | 0.11 | 0.946 | Cl 66% |
| 31 | 5.01 to 5.40 | 0.71 | 0.13 | 0.943 | Cl 69% |
| 32 | 5.13 to 5.47 | 0.65 | 0.08 | 0.941 | Cl 71% |
| 33 | 5.22 to 5.68 | 0.60 | 0.10 | 0.938 | Cl 61% |
| 34 | 5.40 to 5.83 | 0.69 | 0.21 | 0.935 | Cl 54% |
| 35 | 5.53 to 6.03 | 0.65 | 0.18 | 0.931 | Cl 54% |
| 36 | 5.79 to 6.31 | 0.44 | 0.15 | 0.926 | Cl 57% |
| 37 | 5.96 to 6.37 | 0.47 | 0.19 | 0.923 | Cl 52% |
| 38 | 6.28 to 6.52 | 0.55 | 0.15 | 0.917 | Cl 51% |
| 39 | 6.46 to 6.81 | 1.02 | 0.11 | 0.911 | Cl 76% |
| 40 | 6.62 to 6.87 | 1.04 | 0.07 | 0.908 | Cl 78% |
| 41 | 6.91 to 7.12 | 1.13 | 0.07 | 0.901 | Cl 88% |
| 42 | 7.00 to 7.16 | 1.22 | 0.08 | 0.899 | Cl 85% |
| 43 | 7.15 to 7.26 | 0.92 | 0.12 | 0.896 | Cl 83% |
| 44 | 7.23 to 7.36 | 0.73 | 0.04 | 0.894 | Cl 86% |
| 45 | 7.33 to 7.48 | 0.78 | 0.07 | 0.890 | Cl 87% |
| 46 | 7.41 to 7.54 | 0.80 | 0.08 | 0.889 | Cl 81% |
| 47 | 7.47 to 7.61 | 0.87 | 0.07 | 0.887 | Cl 82% |
| 48 | 7.60 to 7.77 | 0.76 | 0.10 | 0.883 | Cl 87% |
| 49 | 7.65 to 7.89 | 0.75 | 0.06 | 0.881 | Cl 86% |
| 50 | 7.77 to 7.94 | 0.59 | 0.09 | 0.878 | Cl 73% |
| 51 | 7.85 to 8.03 | 0.63 | 0.05 | 0.876 | Cl 80% |
| 52 | 8.02 to 8.13 | 0.77 | 0.07 | 0.872 | Cl 89% |
| 53 | 8.16 to 8.26 | 0.72 | 0.05 | 0.868 | Cl 81% |
| 54 | 8.20 to 8.32 | 0.79 | 0.05 | 0.866 | Cl 85% |
| 55 | 8.30 to 8.41 | 0.68 | 0.11 | 0.864 | Cl 74% |
| 56 | 8.35 to 8.46 | 0.68 | 0.13 | 0.862 | Cl 72% |
| 57 | 8.60 to 8.69 | 0.71 | 0.02 | 0.855 | Cl 49% |
| 58 | 8.87 to 8.97 | 0.60 | 0.02 | 0.846 | Cl 93% |
| 59 | 9.00 to 9.13 | 0.67 | 0.03 | 0.842 | Cl 69% |
| 60 | 9.08 to 9.21 | 0.67 | 0.03 | 0.839 | Cl 75% |
| 61 | 9.13 to 9.36 | 0.66 | 0.03 | 0.837 | Cl 58% |
| 62 | 9.27 to 9.45 | 0.62 | 0.03 | 0.832 | Cr 49% |
| 63 | 9.39 to 9.53 | 0.59 | 0.04 | 0.829 | Cr 49% |
| 64 | 9.42 to 9.88 | 0.64 | 0.03 | 0.822 | Cl 45% |
| 65 | 9.57 to 10.03 | 0.64 | 0.03 | 0.818 | Cr 48% |
| 66 | 9.78 to 10.22 | 0.61 | 0.02 | 0.813 | Cr 54% |
| 67 | 10.07 to 10.39 | 0.62 | 0.04 | 0.805 | Cr 53% |
| 68 | 10.20 to 10.52 | 0.58 | 0.04 | 0.799 | Cr 55% |
| 69 | 10.59 to 10.81 | 0.53 | 0.03 | 0.788 | Cr 58% |
| 70 | 10.68 to 11.01 | 0.49 | 0.05 | 0.782 | Cr 59% |
| 71 | 10.87 to 11.16 | 0.46 | 0.04 | 0.777 | Cr 61% |
| 72 | 10.98 to 11.37 | 0.45 | 0.03 | 0.771 | Cr 62% |
| 73 | 11.19 to 11.58 | 0.44 | 0.05 | 0.766 | Cr 62% |
| 74 | 11.32 to 12.00 | 0.50 | 0.04 | 0.758 | Cr 62% |
| 75 | 18.00 to 18.05 | 0.60 | 0.00 | 0.522 | O 78% |
| 76 | 18.05 to 18.18 | 0.60 | 0.00 | 0.519 | O 78% |
| 77 | 18.93 to 19.47 | 0.49 | 0.01 | 0.482 | O 84% |
| 78 | 19.14 to 19.73 | 0.48 | 0.01 | 0.473 | O 84% |

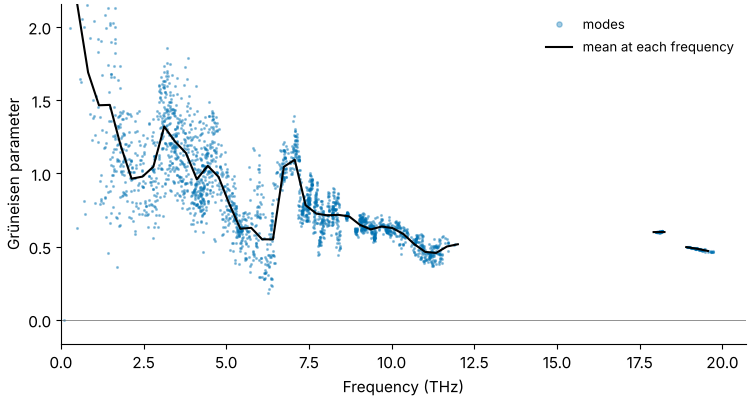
The volume Grüneisen parameters of 2,500 modes of F3-1 picked at random from the mesh, of which 13 lie outside the plot. A positive one softens as the crystal swells. Modes with a negative one hold 0.0% of the heat capacity at 300 K.

#### Expansion to first order

Warming at a fixed cell builds up a thermal pressure, positive in compression, whose slope with temperature is Σ c·γᵢ/V over the modes, where c is a mode's heat capacity. Letting the cell yield turns that into α = S·Σ c·γ/V. At 300 K, Cv = 2.6599 k per atom and V = 20.584 Å³ per atom, so Cv/V = 1.7841 MPa/K.

| Direction | γ, weighted by heat capacity | Thermal pressure's slope (MPa/K) | α (10⁻⁶/K) |
| --- | --- | --- | --- |
| xx | 0.928 | 1.655 | 9.03 |
| yy | 0.861 | 1.536 | 37.40 |
| zz | 0.827 | 1.476 | 12.08 |
| yz | 0.134 | 0.240 | −18.40 |
| xz | −0.026 | −0.047 | −16.24 |
| xy | 0.016 | 0.028 | 20.65 |

The first three add up to a volume coefficient of 58.5×10⁻⁶/K, and the shears are engineering strains. The tensor's principal values are 2.1, 11.7, 44.7×10⁻⁶/K. Zero-point motion alone swells the static cell by 0.80% in volume. The heat capacity at constant pressure adds T·V·α·C·α, which is 0.0390 k per atom at 300 K.

| T (K) | γ = αBV/Cv | α along a (10⁻⁶/K) | along b | along c | α volume | Volume over the static one (%) | Cp (J/(K mol of atoms)) |
| --- | --- | --- | --- | --- | --- | --- | --- |
| 30 | 1.531 | 0.17 | 3.49 | 4.02 | 10.28 | 0.813 | 1.987 |
| 40 | 1.344 | 0.73 | 8.88 | 3.96 | 15.67 | 0.826 | 3.450 |
| 50 | 1.225 | 1.43 | 14.03 | 3.87 | 20.84 | 0.844 | 5.036 |
| 75 | 1.046 | 3.38 | 23.70 | 4.25 | 31.64 | 0.911 | 8.966 |
| 100 | 0.949 | 5.15 | 29.68 | 5.13 | 39.49 | 1.000 | 12.346 |
| 125 | 0.893 | 6.55 | 33.42 | 6.06 | 45.04 | 1.106 | 14.998 |
| 150 | 0.857 | 7.61 | 35.83 | 6.86 | 48.99 | 1.224 | 17.014 |
| 200 | 0.816 | 9.04 | 38.51 | 8.07 | 53.96 | 1.483 | 19.723 |
| 250 | 0.795 | 9.90 | 39.82 | 8.86 | 56.78 | 1.760 | 21.372 |
| 300 | 0.782 | 10.45 | 40.53 | 9.38 | 58.51 | 2.049 | 22.440 |
| 350 | 0.774 | 10.81 | 40.94 | 9.75 | 59.63 | 2.344 | 23.172 |
| 400 | 0.769 | 11.07 | 41.20 | 10.00 | 60.40 | 2.644 | 23.700 |
| 450 | 0.765 | 11.25 | 41.37 | 10.19 | 60.95 | 2.948 | 24.098 |
| 500 | 0.762 | 11.39 | 41.50 | 10.33 | 61.35 | 3.254 | 24.409 |
| 600 | 0.758 | 11.58 | 41.65 | 10.52 | 61.89 | 3.870 | 24.871 |
| 700 | 0.756 | 11.69 | 41.74 | 10.64 | 62.22 | 4.491 | 25.207 |

Under 30 K the mesh is too coarse for the few modes that count. By 800 K the strain from warming has passed 1.7% in the mean or 3% in one direction, and a theory of first order gives no value.

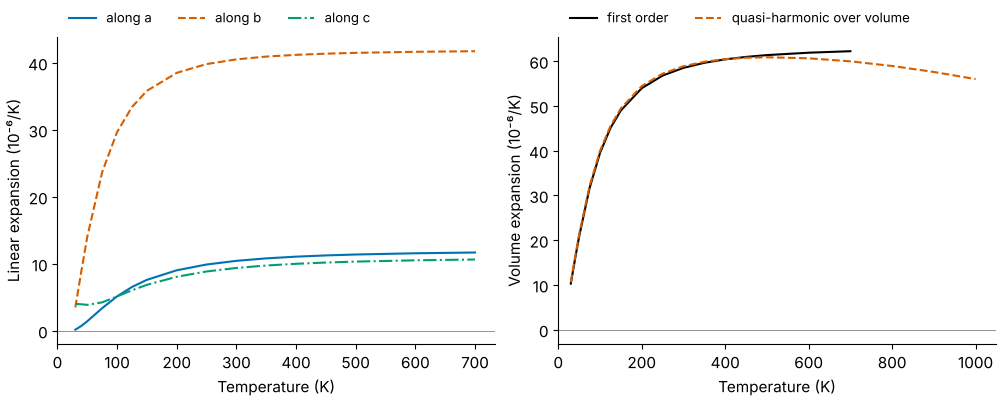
The coefficients of thermal expansion of F3-1, along the conventional cell's axes to first order (left) and of its volume (right). The first-order curves end before the strain from warming passes 1.7% in the mean or 3% in one direction. The quasi-harmonic curve ends where its least free energy leaves the volumes in the fit, or at 1,000 K.

#### The quasi-harmonic approximation over volume

At each of these volumes the cell's shape and the atoms were relaxed in the static potential, and the phonons were calculated again. Energies are in meV per atom, the static one being measured from the static minimum.

| Change (%) | Volume (Å³/atom) | Static energy | Static pressure (GPa) | Lowest mode (THz) | Mean (THz) | Phonons' free energy at 0 K | 300 K | 600 K | 900 K | In the fit |
| --- | --- | --- | --- | --- | --- | --- | --- | --- | --- | --- |
| −3.5 | 19.864 | 2.11 | 0.993 | 0.06i | 7.072 | 43.87 | 2.36 | −110.60 | −262.45 | yes |
| −2.0 | 20.173 | 0.66 | 0.527 | 0.09i | 7.001 | 43.43 | 1.31 | −112.57 | −265.37 | yes |
| −1.0 | 20.378 | 0.16 | 0.251 | 0.10i | 6.958 | 43.17 | 0.65 | −113.80 | −267.19 | yes |
| 0.0 | 20.584 | 0.00 | 0.000 | 0.15i | 6.918 | 42.91 | 0.02 | −115.00 | −268.97 | yes |
| 1.0 | 20.790 | 0.15 | −0.226 | 0.17i | 6.879 | 42.68 | −0.59 | −116.14 | −270.66 | yes |
| 2.0 | 20.996 | 0.57 | −0.427 | 0.19i | 6.843 | 42.45 | −1.18 | −117.27 | −272.34 | yes |
| 3.5 | 21.305 | 1.65 | −0.684 | 0.24i | 6.795 | 42.15 | −2.03 | −118.87 | −274.72 | yes |
| 5.0 | 21.613 | 3.18 | −0.893 | 0.27i | 6.752 | 41.89 | −2.80 | −120.34 | −276.91 | yes |
| 7.0 | 22.025 | 5.74 | −1.086 | 0.30i | 6.711 | 41.63 | −3.57 | −121.82 | −279.10 | yes |
| 9.5 | 22.540 | 8.94 | −0.972 | 0.38i | 6.750 | 41.87 | −3.16 | −121.06 | −277.97 | no |

Modes that are imaginary or under 0.1 THz are left out of the sums, and take their entropy with them. So the fit uses the longest run of volumes round the static one in which a real lowest mode keeps a third of its frequency, the share that is left out changes by under 0.05%, the cell relaxed, and the results lie on smooth curves.

The static energy is fitted by a third-order Birch–Murnaghan curve, which gives the calculated pressures within 0.02 GPa, and the phonons' free energy by a parabola, which misses it at 300 K by at most 0.060 meV per atom. Their sum F is least at the equilibrium volume. There B = V·∂²F/∂V², α = (∂s/∂V)/B with s the entropy, and Cp = Cv + T·V·B·α².

| T (K) | Volume (Å³/atom) | B (GPa) | α volume (10⁻⁶/K) | The same to first order | Cp (J/(K mol of atoms)) |
| --- | --- | --- | --- | --- | --- |
| 0 | 20.7451 | 23.2 | 0.0 | 0.0 | 0.000 |
| 50 | 20.7542 | 23.1 | 21.3 | 20.8 | 5.100 |
| 75 | 20.7683 | 22.9 | 32.1 | 31.6 | 9.039 |
| 100 | 20.7872 | 22.8 | 39.9 | 39.5 | 12.420 |
| 125 | 20.8094 | 22.6 | 45.5 | 45.0 | 15.066 |
| 150 | 20.8342 | 22.4 | 49.5 | 49.0 | 17.074 |
| 200 | 20.8888 | 22.1 | 54.4 | 54.0 | 19.765 |
| 250 | 20.9471 | 21.7 | 57.2 | 56.8 | 21.394 |
| 300 | 21.0082 | 21.4 | 58.9 | 58.5 | 22.442 |
| 350 | 21.0703 | 21.1 | 59.9 | 59.6 | 23.154 |
| 400 | 21.1341 | 20.8 | 60.5 | 60.4 | 23.661 |
| 450 | 21.1984 | 20.5 | 60.8 | 61.0 | 24.035 |
| 500 | 21.2627 | 20.2 | 60.9 | 61.4 | 24.321 |
| 600 | 21.3924 | 19.7 | 60.6 | 61.9 | 24.726 |
| 700 | 21.5221 | 19.3 | 60.0 | 62.2 | 24.996 |
| 800 | 21.6501 | 19.0 | 58.9 | none | 25.185 |
| 900 | 21.7766 | 18.7 | 57.6 | none | 25.321 |
| 1000 | 21.9008 | 18.5 | 56.0 | none | 25.420 |

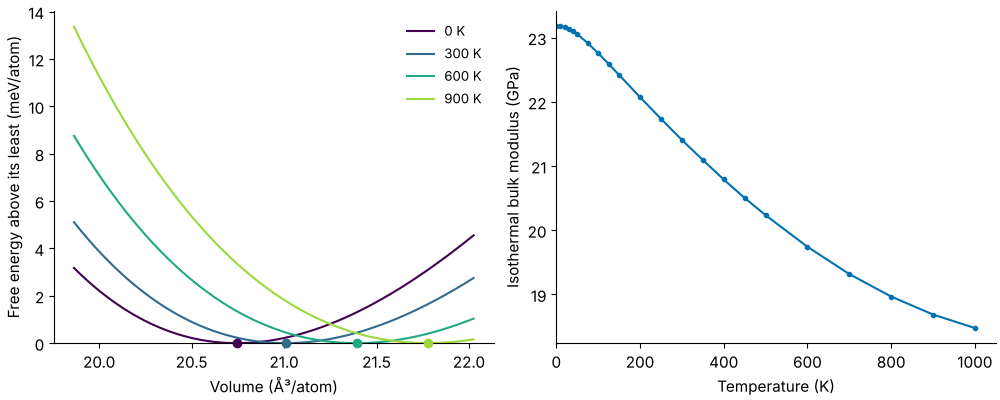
The fitted quasi-harmonic free energy of F3-1 against volume, each curve measured from its own lowest value, with a dot on each minimum that lies inside the range (left). The bulk modulus is the curvature at the minimum (right).

#### Error bars

The first-order calculation was repeated with a supercell of 156 atoms, a mesh of 10×6×4 and strains of ±1.0%. Its lowest mode is 0.18 THz. At 300 K the two runs give the following.

| Run | α along a (10⁻⁶/K) | along b | along c | α volume | γ = αBV/Cv | Static B (GPa) | Cp (J/(K mol of atoms)) | Entropy (J/(K mol of atoms)) |
| --- | --- | --- | --- | --- | --- | --- | --- | --- |
| Main | 10.45 | 40.53 | 9.38 | 58.51 | 0.78 | 23.85 | 22.44 | 28.10 |
| Repeated | 10.85 | 40.19 | 8.89 | 58.35 | 0.78 | 23.85 | 22.44 | 28.11 |

The fit over volume was repeated without an outer volume.

| Fit | B (GPa) | α volume (10⁻⁶/K) |
| --- | --- | --- |
| All volumes | 21.41 | 58.87 |
| Without the smallest | 21.66 | 58.49 |
| Without the largest | 20.98 | 61.53 |

| Value | Source | Arithmetic | Change |
| --- | --- | --- | --- |
| Volume expansion, first order (10⁻⁶/K) | supercell, mesh and strain | 58.35 − 58.51 | −0.16 |
| Volume expansion, first order (10⁻⁶/K) | the two theories | 58.87 − 58.51 | 0.36 |
| Volume expansion, quasi-harmonic over volume (10⁻⁶/K) | the two theories | 58.51 − 58.87 | −0.36 |
| Volume expansion, quasi-harmonic over volume (10⁻⁶/K) | the fit's range | 61.53 − 58.87 | 2.66 |
| Grüneisen parameter, αBV/Cv | supercell, mesh and strain | 0.78 − 0.78 | 0.00 |
| Grüneisen parameter, αBV/Cv | the two theories | 0.36 × 0.0134, which is BV/Cv in 10⁶ K | 0.00 |
| Cp (J/(K mol of atoms)) | supercell, mesh and strain | 22.44 − 22.44 | 0.00 |
| Cp (J/(K mol of atoms)) | the expansion's bar | 2 × 0.39/58.51 × 0.32, which is Cp − Cv | 0.00 |
| Vibrational entropy (J/(K mol of atoms)) | supercell, mesh and strain | 28.11 − 28.10 | 0.01 |
| Static bulk modulus (GPa) | supercell, mesh and strain | 23.85 − 23.85 | 0.00 |
| Bulk modulus, quasi-harmonic over volume (GPa) | the fit's range | 20.98 − 21.41 | −0.43 |

A value's bar is the root of the sum of the squares of its changes, and at least one in the last place that is printed.

### The polymorph's values

| At 300 K | Value | Error bar | The bar covers |
| --- | --- | --- | --- |
| Volume expansion, first order (10⁻⁶/K) | 58.5 | ±0.4 | supercell, mesh and strain; the two theories |
| Volume expansion, quasi-harmonic over volume (10⁻⁶/K) | 58.9 | ±2.7 | the two theories; the fit's range |
| Grüneisen parameter, αBV/Cv | 0.78 | ±0.01 | supercell, mesh and strain; the two theories |
| Cp (J/(K mol of atoms)) | 22.44 | ±0.01 | supercell, mesh and strain; the expansion's bar |
| Vibrational entropy (J/(K mol of atoms)) | 28.10 | ±0.01 | supercell, mesh and strain |
| Static bulk modulus (GPa) | 23.9 | ±0.1 | supercell, mesh and strain |
| Bulk modulus, quasi-harmonic over volume (GPa) | 21.4 | ±0.4 | the fit's range |
| Cp (J/(g K)) | 0.610 | ±0.001 | supercell, mesh and strain; the expansion's bar |
| Debye temperature of the hot limit, from the mean square frequency (K) | 492 | not calculated | nothing |

The linear expansion of F3-1 at 300 K, to first order and in 10⁻⁶/K, is:

| Run | Along a | Along b | Along c | Least principal value | Middle | Greatest |
| --- | --- | --- | --- | --- | --- | --- |
| Main | 10.4 | 40.5 | 9.4 | 2.1 | 11.7 | 44.7 |
| Repeated with other settings | 10.8 | 40.2 | 8.9 | 2.9 | 11.2 | 44.2 |

As a test, six supercells were drawn from the harmonic phonons' own distribution of displacements, with zero-point motion. This is the rms force that the harmonic constants miss in them, as a share of the whole, at the first of 100, 300 and 600 K where it passes 40%. A large share need not shift an element's mean frequency much.

| T (K) | All atoms of F3-1 | O | Na | Cl | Cr |
| --- | --- | --- | --- | --- | --- |
| 600 | 31% | 29% | 56% | 30% | 28% |

No bar covers anharmonicity beyond the quasi-harmonic level or the functional's error. For these phonons DFT's structure of F3-1 was relaxed afresh in the learned potential, which changed it by −0.5% in volume and up to 0.38 Å in an atom's place. The phonons are those of the result, which can differ from the search's structure too. With the force constants interpolated between the supercell's own wave vectors, F3-1 has imaginary modes down to 0.20i THz, which are left out of any sum that meets them. At q = (0, −1/5, 1/10) in the conventional cell's reciprocal axes, interpolation gives 0.20i THz, and a supercell that holds that wave vector gives 0.31 THz. So that mode is an artefact of the interpolation. The potential has no spins, so magnetic order, its heat capacity and its coupling to the lattice are left out. For Na in F3-1 56% of the rms force isn't harmonic at 600 K, so that element's motion is rough from there. No separate long-range electric term is added to the phonons, so the splitting of longitudinal from transverse optical modes is missing at Γ and rough near it. Values above room temperature assume that the phase survives.

## Inelastic neutron scattering of polymorph F3-1

The phonons here are calculated in the learned interatomic potential that was used for the structure search.

A neutron that creates a phonon loses that phonon's energy, so the scattering at each momentum transfer Q maps the spectrum. For one mode of angular frequency ω and eigenvector e, the strength is |Σ b·exp(−Q·U·Q/2)·(Q·e)/√m|²·(n + 1)·ħ/(2ω). Σ runs over the primitive cell's N atoms, b is the natural element's coherent scattering length in pymatgen's table, U the atom's mean square displacement, m its mass and n the mode's occupation. The dynamical matrix is taken at Q with the atoms' positions in its phases, so e already holds the phase factor through which the atoms interfere. S(Q, E) is the sum of the strengths in an energy bin, averaged over the directions of Q, and divided by N and by the bin's width. Modes under 0.1 THz are left out.

### Polymorph F3-1

The phonons are the learned potential's, from a supercell of 286 atoms. In each of 40 shells of Q, 0.25 1/Å thick, 100 vectors were drawn at random. The table gives S(Q, E) in thousandths of fm² per meV and atom, averaged over ranges of Q in 1/Å. Empty rows are skipped. Below the optical modes the scattering comes from few of the vectors, and is the least sure. Warming fills the low modes, but its thermal factor also weakens every one-phonon line, so the warm spectrum can lie under the cold one at high energies.

| Energy (meV) | 20 K, Q 0 to 2 | 20 K, Q 2 to 4 | 20 K, Q 4 to 6 | 20 K, Q 6 to 8 | 20 K, Q 8 to 10 | 300 K, Q 2 to 10 |
| --- | --- | --- | --- | --- | --- | --- |
| 0.0 to 2.1 | 0.6 | 21.4 | 106.1 | 202.9 | 324.9 | 879.0 |
| 2.1 to 4.2 | 1.6 | 42.2 | 109.3 | 223.9 | 235.8 | 568.8 |
| 4.2 to 6.4 | 3.1 | 59.2 | 149.8 | 270.7 | 427.8 | 589.0 |
| 6.4 to 8.5 | 5.3 | 80.1 | 213.4 | 366.2 | 583.0 | 622.6 |
| 8.5 to 10.6 | 4.3 | 47.8 | 129.7 | 206.4 | 333.7 | 293.8 |
| 10.6 to 12.7 | 5.4 | 56.1 | 126.6 | 238.6 | 329.0 | 254.0 |
| 12.7 to 14.8 | 8.8 | 80.8 | 204.0 | 371.1 | 523.5 | 339.9 |
| 14.8 to 17.0 | 9.4 | 69.2 | 168.9 | 315.8 | 454.2 | 266.4 |
| 17.0 to 19.1 | 10.3 | 75.4 | 187.2 | 327.8 | 499.4 | 265.0 |
| 19.1 to 21.2 | 5.8 | 36.1 | 93.1 | 155.1 | 238.1 | 120.5 |
| 21.2 to 23.3 | 6.2 | 39.1 | 97.3 | 171.3 | 277.8 | 124.4 |
| 23.3 to 25.5 | 2.3 | 20.0 | 49.2 | 79.0 | 126.5 | 58.3 |
| 25.5 to 27.6 | 2.3 | 17.9 | 46.0 | 75.3 | 112.7 | 52.7 |
| 27.6 to 29.7 | 4.0 | 31.9 | 79.1 | 141.3 | 209.3 | 93.0 |
| 29.7 to 31.8 | 6.0 | 51.5 | 137.7 | 248.5 | 352.2 | 152.8 |
| 31.8 to 33.9 | 5.9 | 37.2 | 92.2 | 180.6 | 259.5 | 106.1 |
| 33.9 to 36.1 | 6.2 | 33.5 | 81.1 | 150.8 | 221.2 | 88.8 |
| 36.1 to 38.2 | 5.0 | 23.0 | 56.6 | 109.7 | 155.0 | 60.5 |
| 38.2 to 40.3 | 2.8 | 12.2 | 36.2 | 65.7 | 94.4 | 36.0 |
| 40.3 to 42.4 | 2.2 | 9.7 | 28.1 | 47.8 | 75.7 | 27.3 |
| 42.4 to 44.5 | 1.4 | 6.1 | 19.1 | 30.9 | 49.6 | 17.4 |
| 44.5 to 46.7 | 2.0 | 7.8 | 23.6 | 43.7 | 63.9 | 22.6 |
| 46.7 to 48.8 | 0.8 | 3.7 | 11.2 | 21.4 | 29.6 | 10.5 |
| 48.8 to 50.9 | 0.1 | 0.2 | 0.8 | 0.8 | 2.0 | 0.6 |
| 74.2 to 76.4 | 0.9 | 4.8 | 13.6 | 23.8 | 35.5 | 11.7 |
| 76.4 to 78.5 | 0.1 | 0.3 | 0.7 | 1.3 | 1.6 | 0.6 |
| 78.5 to 80.6 | 0.7 | 4.1 | 10.6 | 17.6 | 25.8 | 9.5 |
| 80.6 to 82.7 | 0.2 | 1.2 | 2.4 | 5.0 | 6.3 | 2.4 |

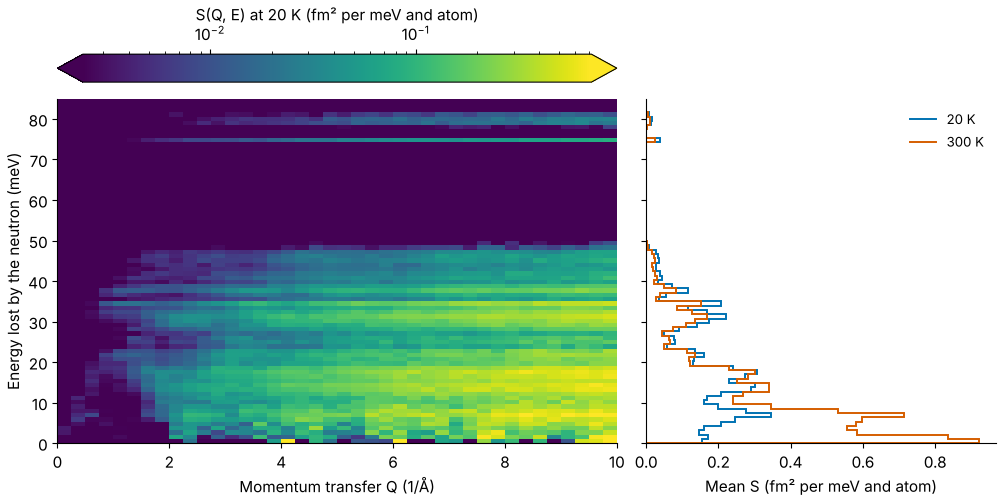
The coherent one-phonon scattering by a powder of F3-1 at 20 K (left, on a logarithmic scale), and its mean over Q from 2 to 10 1/Å at two temperatures (right). The speckle comes from sampling 100 vectors in each shell of Q.

These are the peaks of the mean spectrum at 20 K. A peak is a bin, 1.06 meV wide, that stands over three combined standard errors above the dip between it and any higher one. The search starts after the first bin that lies wholly above 0.1 THz, and at most the ten highest are listed.

| Energy (meV) | THz | S (fm² per meV and atom) | Standard error of S over ten batches of directions |
| --- | --- | --- | --- |
| 6.9 | 1.67 | 0.3443 | ±0.0176 |
| 14.3 | 3.46 | 0.3009 | ±0.0057 |
| 17.5 | 4.23 | 0.3058 | ±0.0053 |
| 21.7 | 5.26 | 0.1587 | ±0.0028 |
| 24.9 | 6.03 | 0.0795 | ±0.0023 |
| 31.3 | 7.57 | 0.2220 | ±0.0019 |
| 34.5 | 8.33 | 0.2072 | ±0.0032 |
| 37.7 | 9.10 | 0.1167 | ±0.0024 |
| 40.8 | 9.87 | 0.0436 | ±0.0006 |
| 74.8 | 18.08 | 0.0389 | ±0.0012 |

### Limits

As a test, six supercells were drawn from the harmonic phonons' own distribution of displacements, with zero-point motion. This is the rms force that the harmonic constants miss in them, as a share of the whole, at the first of 100, 300 and 600 K where it passes 40%. A large share need not shift an element's mean frequency much.

| T (K) | All atoms of F3-1 | O | Na | Cl | Cr |
| --- | --- | --- | --- | --- | --- |
| 600 | 31% | 29% | 56% | 30% | 28% |

The bars cover the sampling alone. Incoherent scattering, absorption, scattering by several phonons and the modes' widths are left out, as is which Q and E an instrument can reach. For these phonons DFT's structure of F3-1 was relaxed afresh in the learned potential, which changed it by −0.5% in volume and up to 0.38 Å in an atom's place. The phonons are those of the result, which can differ from the search's structure too. With the force constants interpolated between the supercell's own wave vectors, F3-1 has imaginary modes down to 0.20i THz, which are left out of any sum that meets them. At q = (0, −1/5, 1/10) in the conventional cell's reciprocal axes, interpolation gives 0.20i THz, and a supercell that holds that wave vector gives 0.31 THz. So that mode is an artefact of the interpolation. For Na in F3-1 56% of the rms force isn't harmonic at 600 K, so that element's motion is rough from there. No separate long-range electric term is added to the phonons, so the splitting of longitudinal from transverse optical modes is missing at Γ and rough near it. The potential has no spins, and magnetic scattering is left out.

## Powder patterns and thermal motion of polymorph F3-1

DFT here is VASP in r²SCAN+rVV10.

The phonons here are calculated in the learned interatomic potential that was used for the structure search.

A powder pattern is how a laboratory would recognise the phase. The lines' places follow from the cell by Bragg's law, λ = 2d sin θ, and their strengths from the structure factor F = Σ f·exp(−2π² g·U·g)·exp(2πi g·r), summed over the atoms. Here g is the reciprocal vector of length 1/d, r an atom's place, U its tensor of mean square displacements, and f its scattering strength. For X-rays f starts at the atomic number and falls with sin θ/λ, and for neutrons it's a fixed length, which doesn't grow with the atomic number. Both come from standard tables for neutral, natural atoms. The wavelength is set to λ = 1.5406 Å (copper Kα₁) throughout.

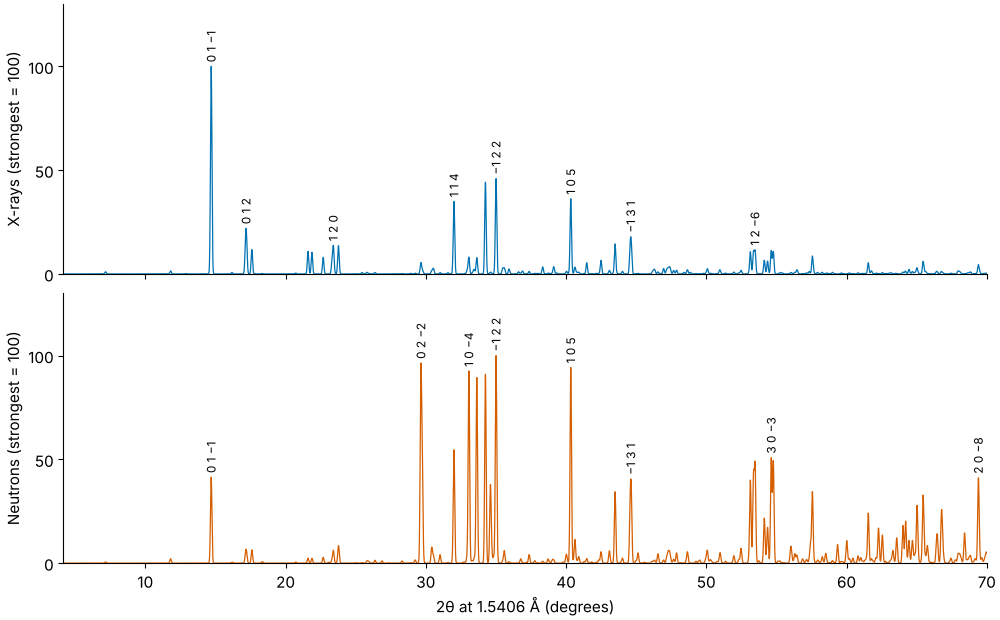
The calculated powder pattern of F3-1, for X-rays (top) and neutrons (bottom). Lines are given a full width of 0.12°, and some strong peaks are labelled, in the conventional cell of F3-1, by the reflection that adds the most at their top.

### Polymorph F3-1

DFT's static cell, in P-1, has a = 5.854, b = 8.023 and c = 12.429 Å, with α = 81.0°, β = 87.6° and γ = 68.9°. The thermal strain comes from the learned potential's phonons in twelve strained cells. To first order it is the elastic compliance times Σ E·γ/V, where E is a mode's energy with its zero-point part, γ its Grüneisen tensor and V the volume. At 300 K that gives 0.41%, 1.30% and 0.39% along a, b and c. The cell then has a = 5.876, b = 8.128 and c = 12.477 Å, with α = 81.3°, β = 87.8° and γ = 68.7°, which is 2.1% larger in volume. The fractional coordinates are left as DFT's.

#### Thermal motion

An atom of mass m has U = Σ E·e·e*/(m·ω²), averaged over the mesh's wave vectors and summed over the branches, where E is a mode's energy with its zero-point part and e the atom's part of its eigenvector. These come from the learned potential's harmonic phonons, on a mesh of 12×8×6. A finite mesh misses a little of the longest waves' motion. At 300 K the distinct sites have the following, in Å², with B = 8π²U for the mean.

| Element and Wyckoff letter | x | y | z | Least U | Middle | Greatest | Mean U | B |
| --- | --- | --- | --- | --- | --- | --- | --- | --- |
| O i | 0.8014 | 0.4725 | 0.3237 | 0.0090 | 0.0136 | 0.0198 | 0.0141 | 1.12 |
| Na i | 0.8331 | 0.7412 | 0.3263 | 0.0181 | 0.0288 | 0.0318 | 0.0262 | 2.07 |
| Cl i | 0.2983 | 0.6668 | 0.4297 | 0.0112 | 0.0134 | 0.0221 | 0.0155 | 1.23 |
| Cl i | 0.6162 | 0.9918 | 0.7675 | 0.0110 | 0.0137 | 0.0236 | 0.0161 | 1.27 |
| Cl i | 0.0311 | 0.1104 | 0.8859 | 0.0108 | 0.0137 | 0.0224 | 0.0156 | 1.24 |
| Cl i | 0.0705 | 0.6764 | 0.8954 | 0.0117 | 0.0136 | 0.0225 | 0.0159 | 1.26 |
| Cl i | 0.8457 | 0.1019 | 0.3559 | 0.0113 | 0.0135 | 0.0214 | 0.0154 | 1.22 |
| Cl i | 0.2796 | 0.2324 | 0.4544 | 0.0106 | 0.0134 | 0.0261 | 0.0167 | 1.32 |
| Cl i | 0.3291 | 0.4501 | 0.2232 | 0.0123 | 0.0134 | 0.0217 | 0.0158 | 1.25 |
| Cl i | 0.4745 | 0.2094 | 0.9821 | 0.0108 | 0.0135 | 0.0250 | 0.0165 | 1.30 |
| Cr i | 0.4358 | 0.6145 | 0.6151 | 0.0077 | 0.0116 | 0.0149 | 0.0114 | 0.90 |
| Cr i | 0.0710 | 0.2852 | 0.2867 | 0.0079 | 0.0115 | 0.0150 | 0.0115 | 0.91 |
| Cr i | 0.2207 | 0.0584 | 0.0585 | 0.0084 | 0.0119 | 0.0148 | 0.0117 | 0.92 |

| T (K) | Mean U of O | Mean U of Na | Mean U of Cl | Mean U of Cr |
| --- | --- | --- | --- | --- |
| 0 | 0.0036 | 0.0059 | 0.0032 | 0.0020 |
| 100 | 0.0061 | 0.0102 | 0.0062 | 0.0044 |
| 200 | 0.0100 | 0.0179 | 0.0109 | 0.0079 |
| 300 | 0.0141 | 0.0262 | 0.0160 | 0.0115 |
| 400 | 0.0184 | 0.0346 | 0.0211 | 0.0152 |
| 600 | 0.0271 | 0.0515 | 0.0313 | 0.0227 |
| 900 | 0.0403 | 0.0771 | 0.0469 | 0.0339 |

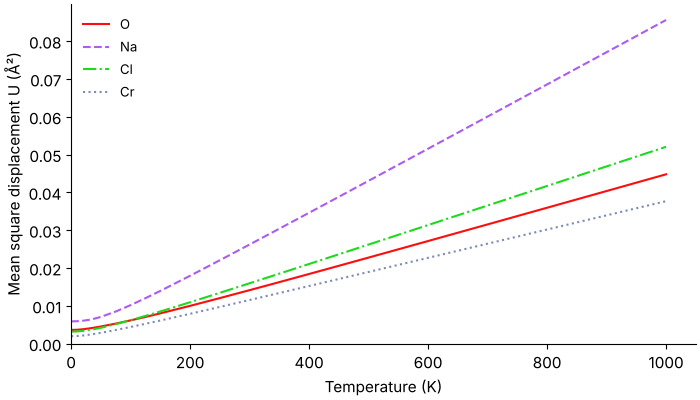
The harmonic mean square displacement along one direction in F3-1, averaged over directions and over each element's atoms. What remains at 0 K is zero-point motion.

#### The strongest X-ray line, worked through

For 0 1 −1, d = 6.0219 Å, so 2θ = 14.70° and sin θ/λ = 0.0830 per Å. Each element's sum is over its atoms in the calculated cell of 26, and holds their phases and thermal factors.

| Element | f (electrons) | Sum, real part | Imaginary part |
| --- | --- | --- | --- |
| O | 7.47 | 1.157 | −0.214 |
| Na | 10.04 | −1.670 | 0.304 |
| Cl | 15.73 | 2.002 | −0.372 |
| Cr | 22.37 | 5.851 | −1.086 |

Adding f times each sum gives |F| = 156.9 electrons. The line's strength is |F|² times the number of equivalent reflections, 2, times the Lorentz and polarisation factor (1 + cos²2θ)/(sin²θ·cos θ) = 119.3. Neutrons have the same form without the factor 1 + cos²2θ.

#### Lines

From 2θ = 3.1° to 70°, 184 distinct reflections reach 1% of the strongest for X-rays or for neutrons. These are the 150 strongest. Reflections that overlap are listed apart.

| h k l | d (Å) | 2θ (°) | Equivalents | X-ray F (electrons) | X-ray strength (strongest = 100) | Neutron F (fm) | Neutron strength (strongest = 100) |
| --- | --- | --- | --- | --- | --- | --- | --- |
| 0 1 0 | 7.4913 | 11.80 | 2 | 15.3 | 1.5 | 7.6 | 2.1 |
| 0 1 −1 | 6.0219 | 14.70 | 2 | 156.9 | 100.0 | 41.8 | 41.5 |
| 1 1 1 | 5.1664 | 17.15 | 2 | 67.6 | 13.6 | 15.3 | 4.1 |
| 0 1 2 | 5.1462 | 17.22 | 2 | 68.5 | 13.8 | 15.7 | 4.3 |
| 1 0 −1 | 5.0361 | 17.60 | 2 | 64.7 | 11.8 | 19.7 | 6.4 |
| 0 0 3 | 4.1107 | 21.60 | 2 | 76.9 | 10.9 | 14.8 | 2.5 |
| 1 0 2 | 4.0588 | 21.88 | 2 | 76.3 | 10.4 | 14.7 | 2.3 |
| 1 1 −2 | 3.9166 | 22.69 | 2 | 69.2 | 8.0 | 16.7 | 2.8 |
| 1 −1 0 | 3.8119 | 23.32 | 2 | 62.9 | 6.2 | 13.0 | 1.6 |
| 1 2 0 | 3.7965 | 23.41 | 2 | 89.8 | 12.5 | 24.9 | 5.9 |
| 0 2 1 | 3.7401 | 23.77 | 2 | 90.2 | 12.3 | 25.9 | 6.2 |
| −1 1 1 | 3.7346 | 23.81 | 2 | 22.6 | 0.8 | 14.8 | 2.0 |
| 1 2 −2 | 3.0517 | 29.24 | 2 | 20.0 | 0.4 | 15.7 | 1.5 |
| 0 2 −2 | 3.0109 | 29.65 | 2 | 74.9 | 5.3 | 119.9 | 87.5 |
| 1 2 3 | 3.0012 | 29.74 | 2 | 35.1 | 1.2 | 88.8 | 47.7 |
| 2 1 0 | 2.9357 | 30.42 | 2 | 42.3 | 1.6 | 35.9 | 7.5 |
| −1 1 3 | 2.9246 | 30.54 | 2 | 54.7 | 2.7 | 25.0 | 3.6 |
| 2 1 1 | 2.8813 | 31.01 | 2 | 28.3 | 0.7 | 27.1 | 4.1 |
| 1 1 4 | 2.7940 | 32.01 | 2 | 208.9 | 35.0 | 101.9 | 54.7 |
| 2 2 1 | 2.7170 | 32.94 | 2 | 37.7 | 1.1 | 22.7 | 2.6 |
| 1 0 −4 | 2.7065 | 33.07 | 2 | 102.9 | 7.9 | 136.6 | 92.6 |
| −1 2 1 | 2.6764 | 33.45 | 2 | 48.5 | 1.7 | 22.3 | 2.4 |
| 1 3 0 | 2.6646 | 33.61 | 2 | 37.1 | 1.0 | 25.7 | 3.2 |
| 2 0 1 | 2.6623 | 33.64 | 2 | 98.7 | 7.0 | 134.4 | 86.8 |
| 1 2 −3 | 2.6162 | 34.25 | 2 | 0.3 | 0.0 | 20.9 | 2.0 |
| 2 2 −1 | 2.6160 | 34.25 | 2 | 252.7 | 44.2 | 138.4 | 89.0 |
| 1 3 2 | 2.5899 | 34.61 | 2 | 28.9 | 0.6 | 88.6 | 35.8 |
| 1 1 −4 | 2.5869 | 34.65 | 2 | 19.6 | 0.3 | 20.0 | 1.8 |
| 2 2 2 | 2.5832 | 34.70 | 2 | 5.3 | 0.0 | 27.8 | 3.5 |
| 0 2 4 | 2.5731 | 34.84 | 2 | 2.4 | 0.0 | 25.4 | 2.9 |
| −1 2 2 | 2.5611 | 35.01 | 2 | 263.9 | 46.0 | 149.7 | 100.0 |
| 1 3 −1 | 2.5282 | 35.48 | 2 | 64.3 | 2.6 | 13.3 | 0.8 |
| 0 3 1 | 2.5205 | 35.59 | 2 | 58.0 | 2.1 | 35.9 | 5.6 |
| 0 3 0 | 2.4971 | 35.94 | 2 | 62.2 | 2.4 | 12.6 | 0.7 |
| 0 3 2 | 2.4428 | 36.76 | 2 | 23.2 | 0.3 | 22.8 | 2.1 |
| 2 1 3 | 2.4343 | 36.90 | 2 | 49.5 | 1.4 | 8.4 | 0.3 |
| 1 3 3 | 2.4047 | 37.37 | 2 | 46.2 | 1.2 | 32.3 | 4.1 |
| 2 1 −3 | 2.3462 | 38.33 | 2 | 79.2 | 3.4 | 15.5 | 0.9 |
| 1 3 −2 | 2.3237 | 38.72 | 2 | 26.4 | 0.4 | 23.0 | 2.0 |
| 2 3 0 | 2.3060 | 39.03 | 2 | 27.7 | 0.4 | 20.3 | 1.5 |
| −2 1 1 | 2.3007 | 39.12 | 2 | 80.4 | 3.3 | 19.1 | 1.3 |
| 2 3 2 | 2.2511 | 40.02 | 2 | 47.2 | 1.1 | 34.2 | 4.1 |
| 1 0 5 | 2.2342 | 40.34 | 2 | 273.8 | 36.2 | 165.4 | 94.4 |
| 2 3 −1 | 2.2187 | 40.63 | 2 | 82.3 | 3.2 | 57.6 | 11.3 |
| 0 3 −2 | 2.2045 | 40.90 | 2 | 42.9 | 0.9 | 30.5 | 3.1 |
| 1 1 −5 | 2.1756 | 41.47 | 2 | 109.0 | 5.4 | 25.9 | 2.2 |
| 1 −2 3 | 2.1333 | 42.33 | 2 | 23.6 | 0.2 | 21.8 | 1.5 |
| 2 −1 2 | 2.1258 | 42.49 | 2 | 122.5 | 6.4 | 39.3 | 4.9 |
| 1 3 −3 | 2.0984 | 43.07 | 2 | 44.8 | 0.8 | 30.3 | 2.8 |
| 0 3 4 | 2.0970 | 43.10 | 2 | 48.0 | 1.0 | 33.4 | 3.4 |
| 2 3 −2 | 2.0789 | 43.50 | 2 | 188.3 | 14.5 | 106.8 | 34.4 |
| 0 0 6 | 2.0553 | 44.02 | 2 | 56.3 | 1.3 | 28.5 | 2.4 |
| 1 4 1 | 2.0315 | 44.57 | 2 | 166.4 | 10.7 | 86.7 | 21.7 |
| 2 0 4 | 2.0294 | 44.61 | 2 | 55.8 | 1.2 | 27.9 | 2.2 |
| −1 3 1 | 2.0279 | 44.65 | 2 | 178.8 | 12.3 | 102.2 | 30.1 |
| 0 3 −3 | 2.0073 | 45.13 | 2 | 27.0 | 0.3 | 41.5 | 4.9 |
| 2 2 −4 | 1.9583 | 46.33 | 2 | 66.1 | 1.5 | 20.7 | 1.2 |
| 1 2 −5 | 1.9499 | 46.54 | 2 | 33.5 | 0.4 | 26.9 | 1.9 |
| 1 −3 1 | 1.9489 | 46.56 | 2 | 42.8 | 0.6 | 31.7 | 2.7 |
| 0 2 −5 | 1.9335 | 46.95 | 2 | 67.2 | 1.5 | 22.0 | 1.3 |
| 0 2 6 | 1.9251 | 47.17 | 2 | 46.6 | 0.7 | 28.1 | 2.1 |
| 1 2 6 | 1.9209 | 47.28 | 2 | 81.6 | 2.3 | 40.7 | 4.3 |
| 2 2 5 | 1.9176 | 47.37 | 2 | 80.4 | 2.2 | 39.4 | 4.1 |
| 1 −2 4 | 1.9152 | 47.43 | 2 | 66.7 | 1.5 | 22.9 | 1.4 |
| 2 −2 0 | 1.9059 | 47.68 | 2 | 68.7 | 1.6 | 25.2 | 1.6 |
| 2 4 0 | 1.8982 | 47.88 | 2 | 73.6 | 1.8 | 43.1 | 4.7 |
| 0 4 2 | 1.8700 | 48.65 | 2 | 75.7 | 1.8 | 44.1 | 4.9 |
| 3 2 −2 | 1.8205 | 50.06 | 2 | 60.8 | 1.1 | 42.4 | 4.3 |
| −1 3 4 | 1.7914 | 50.93 | 2 | 65.5 | 1.2 | 25.6 | 1.5 |
| −2 2 3 | 1.7895 | 50.99 | 2 | 57.7 | 0.9 | 38.9 | 3.5 |
| 1 3 6 | 1.7585 | 51.96 | 2 | 45.5 | 0.6 | 32.7 | 2.4 |
| 3 1 −3 | 1.7426 | 52.47 | 2 | 73.6 | 1.4 | 53.2 | 6.2 |
| 1 −3 3 | 1.7252 | 53.04 | 2 | 26.1 | 0.2 | 25.8 | 1.4 |
| 3 3 3 | 1.7221 | 53.14 | 2 | 196.9 | 10.0 | 134.1 | 38.7 |
| 0 3 6 | 1.7154 | 53.36 | 2 | 192.0 | 9.5 | 133.0 | 37.8 |
| 1 2 −6 | 1.7120 | 53.48 | 2 | 203.8 | 10.6 | 145.7 | 45.2 |
| 0 2 7 | 1.6929 | 54.13 | 2 | 163.0 | 6.6 | 101.7 | 21.6 |
| 3 2 4 | 1.6861 | 54.37 | 2 | 153.5 | 5.8 | 90.7 | 17.1 |
| 3 0 −3 | 1.6787 | 54.63 | 2 | 214.2 | 11.2 | 156.0 | 50.1 |
| 2 −2 3 | 1.6745 | 54.78 | 2 | 210.1 | 10.7 | 154.2 | 48.7 |
| 2 4 −3 | 1.6400 | 56.03 | 2 | 2.5 | 0.0 | 56.9 | 6.4 |
| 3 3 4 | 1.6325 | 56.31 | 2 | 57.0 | 0.7 | 47.5 | 4.4 |
| 3 1 −4 | 1.6287 | 56.45 | 2 | 88.8 | 1.8 | 43.3 | 3.7 |
| 1 5 1 | 1.6182 | 56.85 | 2 | 21.3 | 0.1 | 29.0 | 1.6 |
| 1 −4 0 | 1.6033 | 57.43 | 2 | 6.7 | 0.0 | 67.0 | 8.5 |
| 1 5 0 | 1.5999 | 57.56 | 2 | 196.4 | 8.3 | 133.2 | 33.6 |
| 3 4 3 | 1.5822 | 58.27 | 2 | 29.4 | 0.2 | 27.5 | 1.4 |
| 2 5 0 | 1.5760 | 58.52 | 2 | 21.7 | 0.1 | 30.9 | 1.8 |
| −2 2 5 | 1.5758 | 58.53 | 2 | 25.0 | 0.1 | 32.7 | 2.0 |
| 0 1 8 | 1.5557 | 59.36 | 2 | 6.0 | 0.0 | 70.2 | 8.9 |
| 3 1 5 | 1.5404 | 60.01 | 2 | 10.1 | 0.0 | 76.9 | 10.5 |
| 2 5 −1 | 1.5356 | 60.22 | 2 | 46.1 | 0.4 | 32.9 | 1.9 |
| −2 3 3 | 1.5302 | 60.45 | 2 | 33.7 | 0.2 | 36.9 | 2.4 |
| 1 3 −6 | 1.5219 | 60.81 | 2 | 53.4 | 0.5 | 43.7 | 3.3 |
| 3 4 4 | 1.5174 | 61.02 | 2 | 26.7 | 0.1 | 28.3 | 1.4 |
| 0 4 −4 | 1.5055 | 61.55 | 2 | 165.7 | 5.1 | 116.7 | 23.3 |
| 2 4 6 | 1.5006 | 61.77 | 2 | 87.5 | 1.4 | 33.8 | 1.9 |
| 2 0 −7 | 1.4933 | 62.11 | 2 | 45.9 | 0.4 | 35.9 | 2.2 |
| 2 3 7 | 1.4896 | 62.28 | 2 | 35.0 | 0.2 | 100.2 | 16.9 |
| 3 2 −5 | 1.4837 | 62.55 | 2 | 29.8 | 0.2 | 86.8 | 12.6 |
| −2 3 4 | 1.4703 | 63.19 | 2 | 41.3 | 0.3 | 29.6 | 1.4 |
| 4 2 0 | 1.4679 | 63.31 | 2 | 5.7 | 0.0 | 59.7 | 5.9 |
| −2 2 6 | 1.4623 | 63.57 | 2 | 24.1 | 0.1 | 79.1 | 10.2 |
| 0 5 −1 | 1.4618 | 63.60 | 2 | 22.5 | 0.1 | 35.7 | 2.1 |
| 1 4 −5 | 1.4534 | 64.01 | 2 | 55.4 | 0.5 | 38.5 | 2.4 |
| 3 5 1 | 1.4532 | 64.02 | 2 | 42.2 | 0.3 | 95.5 | 14.7 |
| 1 1 −8 | 1.4499 | 64.19 | 2 | 73.1 | 0.9 | 33.8 | 1.8 |
| −3 2 1 | 1.4493 | 64.21 | 2 | 44.0 | 0.3 | 104.2 | 17.5 |
| 3 5 2 | 1.4450 | 64.43 | 2 | 16.7 | 0.0 | 31.7 | 1.6 |
| −2 1 7 | 1.4445 | 64.45 | 2 | 113.2 | 2.2 | 76.6 | 9.4 |
| 4 2 2 | 1.4406 | 64.65 | 2 | 33.7 | 0.2 | 33.7 | 1.8 |
| 3 4 5 | 1.4399 | 64.68 | 2 | 64.4 | 0.7 | 45.9 | 3.4 |
| 4 3 0 | 1.4394 | 64.71 | 2 | 48.0 | 0.4 | 64.9 | 6.7 |
| 1 4 7 | 1.4364 | 64.86 | 2 | 68.6 | 0.8 | 50.6 | 4.1 |
| 4 1 1 | 1.4335 | 65.01 | 2 | 124.5 | 2.6 | 89.9 | 12.8 |
| 0 5 4 | 1.4329 | 65.04 | 2 | 45.8 | 0.3 | 99.5 | 15.7 |
| 1 −4 3 | 1.4316 | 65.10 | 2 | 54.9 | 0.5 | 35.8 | 2.0 |
| 2 5 5 | 1.4247 | 65.46 | 2 | 190.1 | 5.9 | 140.9 | 31.1 |
| 2 2 −7 | 1.4231 | 65.54 | 2 | 53.1 | 0.5 | 42.3 | 2.8 |
| 4 3 2 | 1.4227 | 65.56 | 2 | 42.0 | 0.3 | 31.4 | 1.5 |
| 3 −1 4 | 1.4211 | 65.65 | 2 | 74.4 | 0.9 | 38.5 | 2.3 |
| 4 3 −1 | 1.4188 | 65.76 | 2 | 16.9 | 0.0 | 72.7 | 8.2 |
| 4 1 2 | 1.4068 | 66.40 | 2 | 61.8 | 0.6 | 52.7 | 4.3 |
| −1 2 8 | 1.4062 | 66.43 | 2 | 57.0 | 0.5 | 50.6 | 3.9 |
| 3 3 −5 | 1.4053 | 66.48 | 2 | 47.6 | 0.4 | 64.1 | 6.3 |
| 2 5 −3 | 1.4052 | 66.48 | 2 | 28.9 | 0.1 | 46.8 | 3.3 |
| 4 1 −2 | 1.4006 | 66.73 | 2 | 62.7 | 0.6 | 33.3 | 1.7 |
| 1 −2 7 | 1.3999 | 66.77 | 2 | 39.3 | 0.2 | 106.1 | 17.1 |
| 4 2 3 | 1.3997 | 66.78 | 2 | 54.0 | 0.5 | 47.7 | 3.5 |
| −2 3 5 | 1.3987 | 66.83 | 2 | 15.2 | 0.0 | 72.8 | 8.1 |
| 2 2 8 | 1.3970 | 66.93 | 2 | 21.0 | 0.1 | 33.1 | 1.7 |
| 3 −2 2 | 1.3874 | 67.45 | 2 | 47.7 | 0.3 | 34.7 | 1.8 |
| 3 4 −4 | 1.3818 | 67.76 | 2 | 16.3 | 0.0 | 31.0 | 1.4 |
| 1 3 −7 | 1.3785 | 67.95 | 2 | 95.2 | 1.4 | 54.1 | 4.4 |
| 3 0 −6 | 1.3765 | 68.06 | 2 | 84.6 | 1.1 | 51.1 | 3.9 |
| 3 5 4 | 1.3748 | 68.15 | 2 | 48.6 | 0.4 | 39.8 | 2.3 |
| 0 0 9 | 1.3702 | 68.41 | 2 | 36.6 | 0.2 | 94.3 | 13.1 |
| 4 4 1 | 1.3700 | 68.43 | 2 | 17.2 | 0.0 | 31.5 | 1.5 |
| 1 5 6 | 1.3671 | 68.59 | 2 | 42.7 | 0.3 | 32.3 | 1.5 |
| 4 4 0 | 1.3648 | 68.72 | 2 | 30.0 | 0.1 | 35.0 | 1.8 |
| 4 0 −1 | 1.3628 | 68.84 | 2 | 82.7 | 1.0 | 48.0 | 3.4 |
| 2 0 −8 | 1.3533 | 69.39 | 2 | 164.1 | 3.9 | 134.6 | 26.2 |
| −1 4 6 | 1.3530 | 69.41 | 2 | 29.7 | 0.1 | 45.7 | 3.0 |
| 3 0 6 | 1.3529 | 69.41 | 2 | 30.8 | 0.1 | 88.4 | 11.3 |
| 2 −3 4 | 1.3519 | 69.47 | 2 | 86.7 | 1.1 | 45.8 | 3.0 |
| 1 2 9 | 1.3492 | 69.63 | 2 | 12.1 | 0.0 | 37.2 | 2.0 |
| −2 4 1 | 1.3454 | 69.86 | 2 | 20.8 | 0.1 | 35.8 | 1.8 |
| 2 6 2 | 1.3441 | 69.94 | 2 | 28.9 | 0.1 | 31.7 | 1.4 |
| 2 1 −8 | 1.3434 | 69.97 | 2 | 47.8 | 0.3 | 34.8 | 1.7 |
| 3 2 7 | 1.3432 | 69.99 | 2 | 10.0 | 0.0 | 36.1 | 1.9 |

### Limits

As a test, six supercells were drawn from the harmonic phonons' own distribution of displacements, with zero-point motion. This is the rms force that the harmonic constants miss in them, as a share of the whole, at the first of 100, 300 and 600 K where it passes 40%. A large share need not shift an element's mean frequency much.

| T (K) | All atoms of F3-1 | O | Na | Cl | Cr |
| --- | --- | --- | --- | --- | --- |
| 600 | 31% | 29% | 56% | 30% | 28% |

Texture, absorption, anomalous scattering and diffuse scattering are left out. The peaks' angles have no error bar, since the learned potential's relaxed structure is too far from DFT's for their lines to be compared. The neutron pattern is the nuclei's alone, with no magnetic lines. For these phonons DFT's structure of F3-1 was relaxed afresh in the learned potential, which changed it by −0.5% in volume and up to 0.38 Å in an atom's place. Only the thermal motion and expansion come from the result, which can differ from the search's structure too. With the force constants interpolated between the supercell's own wave vectors, F3-1 has imaginary modes down to 0.20i THz, which are left out of any sum that meets them. At q = (0, −1/5, 1/10) in the conventional cell's reciprocal axes, interpolation gives 0.20i THz, and a supercell that holds that wave vector gives 0.31 THz. So that mode is an artefact of the interpolation. For Na in F3-1 56% of the rms force isn't harmonic at 600 K, so that element's motion is rough from there. No separate long-range electric term is added to the phonons, so the splitting of longitudinal from transverse optical modes is missing at Γ and rough near it.

## Local structure and the atoms' vibrations of polymorph F3-1

The phonons here are calculated in the learned interatomic potential that was used for the structure search.

Total scattering and X-ray absorption fine structure see distances between atoms, blurred by vibration. Neighbours tend to move together, so the blur is less than their separate motions would give. For two atoms joined by the unit vector d, the mean square relative displacement is σ² = d·U₁·d + d·U₂·d − 2⟨(d·u₁)(d·u₂)⟩, where U is an atom's own mean square displacement and the last term is summed over all the phonons with their phases.

### Polymorph F3-1

The phonons are the learned potential's, from a supercell of 286 atoms and a mesh of 12×8×6 wave vectors. Distances are those of its static structure, with no thermal expansion.

#### Near contacts

Each row is a set of contacts that symmetry makes equal, in the first shell of its two elements. Two elements are listed if their shortest distance is within 1.25 times the larger of their nearest-neighbour distances. A shell ends at the widest gap in their distances that begins within 1.35 times the shortest. σ² is in Å². The last column is the share of the two atoms' separate motion at 300 K that their moving together removes.

| Pair | Length (Å) | In the primitive cell | σ² at 20 K | σ² at 100 K | σ² at 200 K | σ² at 300 K | σ² at 450 K | σ² at 600 K | Correlation |
| --- | --- | --- | --- | --- | --- | --- | --- | --- | --- |
| Na–O | 2.224 | 2 | 0.0051 | 0.0054 | 0.0068 | 0.0088 | 0.0122 | 0.0157 | 73% |
| Cl–O | 2.819 | 2 | 0.0038 | 0.0039 | 0.0047 | 0.0058 | 0.0078 | 0.0099 | 79% |
| Cl–O | 3.098 | 2 | 0.0046 | 0.0055 | 0.0077 | 0.0103 | 0.0145 | 0.0189 | 52% |
| Cl–O | 3.106 | 2 | 0.0054 | 0.0061 | 0.0084 | 0.0113 | 0.0160 | 0.0209 | 60% |
| Cl–O | 3.110 | 2 | 0.0055 | 0.0063 | 0.0087 | 0.0117 | 0.0166 | 0.0216 | 64% |
| Cl–O | 3.157 | 2 | 0.0054 | 0.0063 | 0.0087 | 0.0118 | 0.0168 | 0.0219 | 55% |
| Cl–O | 3.189 | 2 | 0.0058 | 0.0067 | 0.0094 | 0.0128 | 0.0183 | 0.0239 | 63% |
| Cl–O | 3.206 | 2 | 0.0048 | 0.0057 | 0.0082 | 0.0111 | 0.0158 | 0.0206 | 52% |
| Cr–O | 1.839 | 2 | 0.0022 | 0.0023 | 0.0023 | 0.0026 | 0.0031 | 0.0037 | 88% |
| Cr–O | 1.848 | 2 | 0.0023 | 0.0023 | 0.0024 | 0.0026 | 0.0032 | 0.0039 | 87% |
| Na–Cl | 2.787 | 2 | 0.0076 | 0.0101 | 0.0164 | 0.0235 | 0.0344 | 0.0455 | 48% |
| Na–Cl | 2.810 | 2 | 0.0071 | 0.0094 | 0.0150 | 0.0214 | 0.0313 | 0.0414 | 42% |
| Na–Cl | 2.837 | 2 | 0.0078 | 0.0106 | 0.0174 | 0.0249 | 0.0365 | 0.0483 | 41% |
| Na–Cl | 2.905 | 2 | 0.0074 | 0.0104 | 0.0171 | 0.0244 | 0.0359 | 0.0475 | 32% |
| Cr–Cl | 2.312 | 2 | 0.0024 | 0.0025 | 0.0030 | 0.0038 | 0.0051 | 0.0066 | 86% |
| Cr–Cl | 2.322 | 2 | 0.0025 | 0.0026 | 0.0031 | 0.0040 | 0.0054 | 0.0070 | 84% |
| Cr–Cl | 2.326 | 2 | 0.0025 | 0.0026 | 0.0031 | 0.0040 | 0.0055 | 0.0071 | 82% |
| Cr–Cl | 2.330 | 2 | 0.0025 | 0.0026 | 0.0032 | 0.0040 | 0.0055 | 0.0071 | 83% |
| Cr–Cl | 2.334 | 2 | 0.0025 | 0.0026 | 0.0032 | 0.0041 | 0.0056 | 0.0072 | 83% |
| Cr–Cl | 2.345 | 2 | 0.0026 | 0.0027 | 0.0033 | 0.0042 | 0.0059 | 0.0076 | 81% |
| Cr–Cl | 2.354 | 2 | 0.0026 | 0.0027 | 0.0034 | 0.0043 | 0.0060 | 0.0078 | 83% |
| Cr–Cl | 2.364 | 2 | 0.0027 | 0.0029 | 0.0036 | 0.0047 | 0.0066 | 0.0085 | 82% |
| Cr–Cl | 2.365 | 2 | 0.0028 | 0.0029 | 0.0037 | 0.0049 | 0.0068 | 0.0088 | 81% |
| Cr–Cl | 2.366 | 2 | 0.0027 | 0.0028 | 0.0035 | 0.0046 | 0.0064 | 0.0083 | 81% |
| Cr–Cl | 2.375 | 2 | 0.0028 | 0.0030 | 0.0038 | 0.0049 | 0.0069 | 0.0089 | 81% |
| Cr–Cl | 2.377 | 2 | 0.0027 | 0.0029 | 0.0037 | 0.0048 | 0.0066 | 0.0086 | 81% |
| Cr–Cl | 2.381 | 2 | 0.0028 | 0.0029 | 0.0037 | 0.0049 | 0.0068 | 0.0089 | 79% |
| Cr–Cl | 2.394 | 2 | 0.0029 | 0.0031 | 0.0041 | 0.0054 | 0.0076 | 0.0099 | 79% |
| Cr–Cl | 2.452 | 2 | 0.0031 | 0.0034 | 0.0045 | 0.0061 | 0.0086 | 0.0113 | 73% |
| Cr–Cl | 2.465 | 2 | 0.0031 | 0.0034 | 0.0046 | 0.0062 | 0.0088 | 0.0115 | 73% |

Where a shell is narrow, a measurement sees its thermal σ² and the static variance of its lengths added together. By kind, and split at any gap of over 0.2 Å, these are:

| Pair | Contacts in the primitive cell | Mean length (Å) | Static variance (Å²) | Thermal σ² at 20 K (Å²) | At 300 K | Range of lengths (Å) | Range of σ² at 300 K |
| --- | --- | --- | --- | --- | --- | --- | --- |
| Na–O | 2 | 2.224 | 0.0000 | 0.0051 | 0.0088 | 2.224 to 2.224 | 0.0088 to 0.0088 |
| Cl–O from 2.82 Å | 2 | 2.819 | 0.0000 | 0.0038 | 0.0058 | 2.819 to 2.819 | 0.0058 to 0.0058 |
| Cl–O from 3.10 Å | 12 | 3.144 | 0.0018 | 0.0052 | 0.0115 | 3.098 to 3.206 | 0.0103 to 0.0128 |
| Cr–O | 4 | 1.844 | 0.0000 | 0.0023 | 0.0026 | 1.839 to 1.848 | 0.0026 to 0.0026 |
| Na–Cl | 8 | 2.835 | 0.0020 | 0.0075 | 0.0236 | 2.787 to 2.905 | 0.0214 to 0.0249 |
| Cr–Cl | 32 | 2.366 | 0.0017 | 0.0027 | 0.0047 | 2.312 to 2.465 | 0.0038 to 0.0062 |

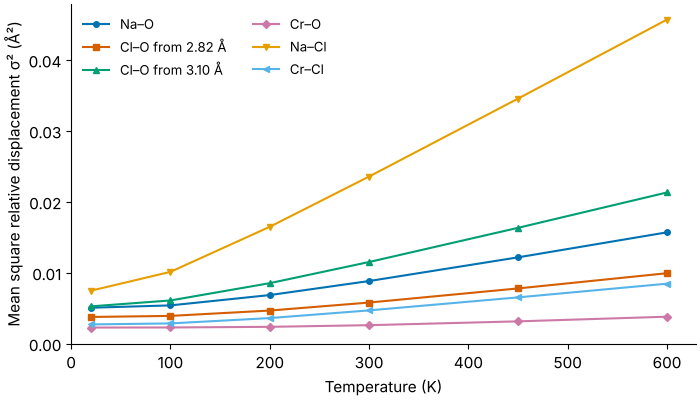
The mean σ² of each kind of near contact in F3-1. A stiff bond has a small value that rises slowly.

#### Pair distribution

Every pair within 13.5 Å adds a Gaussian of variance σ² at its distance. With ρᵢⱼ(r) the pairs of two elements per Å and per atom, each counted from both of its atoms, ρ the atoms per Å³ and w an element's weight, G(r) = Σ wᵢ·wⱼ·ρᵢⱼ(r)/(⟨w⟩²·r) − 4πr·ρ. Here ρ = 1/20.584. For X-rays w is taken as the atomic number, and for neutrons it is the natural element's scattering length in pymatgen's table. At 300 K, in 1/Å²:

| r (Å) | X-rays | neutrons |
| --- | --- | --- |
| 1.20 | −0.73 | −0.73 |
| 1.30 | −0.79 | −0.79 |
| 1.40 | −0.85 | −0.85 |
| 1.50 | −0.92 | −0.92 |
| 1.60 | −0.98 | −0.98 |
| 1.70 | −1.02 | −1.03 |
| 1.80 | −0.51 | −0.74 |
| 1.90 | −0.73 | −0.90 |
| 2.00 | −1.21 | −1.21 |
| 2.10 | −1.24 | −1.23 |
| 2.20 | −0.58 | −0.91 |
| 2.30 | 4.25 | 1.29 |
| 2.40 | 4.49 | 1.34 |
| 2.50 | 0.04 | −0.77 |
| 2.60 | −1.28 | −1.37 |
| 2.70 | −1.35 | −1.30 |
| 2.80 | −1.24 | −1.07 |
| 2.90 | −1.26 | −1.15 |
| 3.00 | −0.69 | −0.78 |
| 3.10 | −0.14 | 0.73 |
| 3.20 | 0.69 | 2.69 |
| 3.30 | 1.55 | 3.88 |
| 3.40 | 2.05 | 3.84 |
| 3.50 | 1.80 | 2.60 |
| 3.60 | 0.75 | 1.34 |
| 3.70 | −0.30 | 0.53 |
| 3.80 | −0.87 | −0.14 |
| 3.90 | −1.08 | −0.75 |
| 4.00 | −0.89 | −1.09 |
| 4.10 | −0.43 | −1.09 |
| 4.20 | −0.04 | −0.87 |
| 4.30 | −0.23 | −0.91 |
| 4.40 | −1.00 | −1.47 |
| 4.50 | −1.53 | −1.72 |
| 4.60 | −1.18 | −0.90 |
| 4.70 | −0.48 | 0.05 |
| 4.80 | −0.53 | −0.53 |
| 4.90 | −0.48 | −0.91 |
| 5.00 | −0.28 | −0.84 |
| 5.10 | −0.18 | −0.84 |
| 5.20 | −0.09 | −0.87 |
| 5.30 | 0.28 | −0.71 |
| 5.40 | 0.36 | −0.64 |
| 5.50 | −0.11 | −0.75 |
| 5.60 | −0.21 | −0.37 |
| 5.70 | 0.66 | 1.02 |
| 5.80 | 2.09 | 2.91 |
| 5.90 | 2.87 | 3.88 |
| 6.00 | 2.20 | 3.10 |
| 6.10 | 0.59 | 1.23 |
| 6.20 | −1.06 | −0.49 |
| 6.30 | −1.90 | −1.40 |
| 6.40 | −1.83 | −1.41 |
| 6.50 | −1.16 | −0.75 |
| 6.60 | −0.14 | 0.18 |
| 6.70 | 0.85 | 0.96 |
| 6.80 | 1.41 | 1.25 |
| 6.90 | 1.44 | 1.04 |
| 7.00 | 1.06 | 0.54 |
| 7.10 | 0.50 | −0.02 |
| 7.20 | −0.01 | −0.53 |
| 7.30 | −0.38 | −0.91 |
| 7.40 | −0.64 | −1.05 |
| 7.50 | −0.95 | −1.05 |
| 7.60 | −1.32 | −1.16 |
| 7.70 | −1.56 | −1.33 |
| 7.80 | −1.57 | −1.47 |
| 7.90 | −1.41 | −1.51 |
| 8.00 | −0.98 | −1.27 |

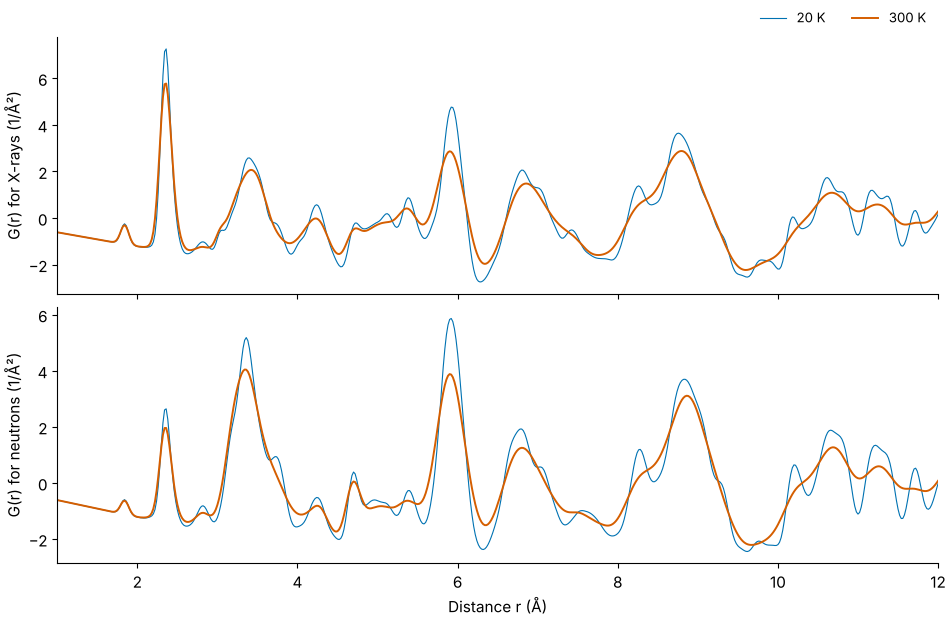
The reduced pair distribution function of F3-1 at 20 and 300 K, weighted for X-rays and for neutrons. The peaks' widths come from harmonic vibration alone, with no instrument's blur.

#### Kinetic energies and isotopes

An atom's kinetic energy K is half of its share of every mode's energy, and its mean force constant is its mass times its mean square angular frequency. K exceeds the classical 3kT/2 by an amount that, when hot, goes as the force constant over the mass, so among one element's sites the stiffest draws the heavy isotopes most. Modes too soft to count elsewhere are given their classical energy here. For a nominal isotope one unit heavier than the element's mean mass m, whether or not it has one, ln β = (K/kT − 3/2)/(m + 1), to first order in the mass. For the first site below at 300 K that is (54.577/25.852 − 1.5)/(16.00 + 1) = 35.95×10⁻³. Between two phases at equilibrium the difference of their 1000 ln β is the vibrational part of the fractionation, per thousand. In the heaviest elements the nucleus's size matters more.

| Element | Atoms | Nearest neighbour (Å) | K at 20 K (meV) | K at 300 K | K at 600 K | Force constant (N/m) | 1000 ln β at 300 K | At 600 K |
| --- | --- | --- | --- | --- | --- | --- | --- | --- |
| O | 2 | 1.839 | 41.497 | 54.577 | 86.169 | 226 | 35.95 | 9.80 |
| Na | 2 | 2.224 | 13.688 | 40.627 | 78.494 | 34 | 2.98 | 0.76 |
| Cl | 2 | 2.377 | 18.638 | 42.155 | 79.277 | 97 | 3.58 | 0.91 |
| Cl | 2 | 2.312 | 18.770 | 42.272 | 79.341 | 101 | 3.71 | 0.95 |
| Cl | 2 | 2.345 | 19.493 | 42.527 | 79.472 | 109 | 3.98 | 1.02 |
| Cl | 2 | 2.322 | 19.075 | 42.394 | 79.404 | 105 | 3.84 | 0.98 |
| Cl | 2 | 2.330 | 19.528 | 42.601 | 79.514 | 111 | 4.06 | 1.04 |
| Cl | 2 | 2.364 | 18.129 | 42.014 | 79.205 | 93 | 3.43 | 0.87 |
| Cl | 2 | 2.365 | 18.487 | 42.147 | 79.275 | 97 | 3.58 | 0.91 |
| Cl | 2 | 2.326 | 19.332 | 42.490 | 79.453 | 107 | 3.94 | 1.01 |
| Cr | 2 | 1.848 | 24.238 | 44.807 | 80.705 | 264 | 4.40 | 1.15 |
| Cr | 2 | 1.839 | 24.359 | 44.893 | 80.755 | 268 | 4.46 | 1.17 |
| Cr | 2 | 2.312 | 24.024 | 44.481 | 80.499 | 245 | 4.16 | 1.07 |

### Limits

As a test, six supercells were drawn from the harmonic phonons' own distribution of displacements, with zero-point motion. This is the rms force that the harmonic constants miss in them, as a share of the whole, at the first of 100, 300 and 600 K where it passes 40%. A large share need not shift an element's mean frequency much.

| T (K) | All atoms of F3-1 | O | Na | Cl | Cr |
| --- | --- | --- | --- | --- | --- |
| 600 | 31% | 29% | 56% | 30% | 28% |

The motion is harmonic, so the peaks are symmetric. These values have no error bar of their own. For these phonons DFT's structure of F3-1 was relaxed afresh in the learned potential, which changed it by −0.5% in volume and up to 0.38 Å in an atom's place. The phonons are those of the result, which can differ from the search's structure too. With the force constants interpolated between the supercell's own wave vectors, F3-1 has imaginary modes down to 0.20i THz, which are left out of any sum that meets them. At q = (0, −1/5, 1/10) in the conventional cell's reciprocal axes, interpolation gives 0.20i THz, and a supercell that holds that wave vector gives 0.31 THz. So that mode is an artefact of the interpolation. The potential has no spins, so magnetic order, its heat capacity and its coupling to the lattice are left out. For Na in F3-1 56% of the rms force isn't harmonic at 600 K, so that element's motion is rough from there. No separate long-range electric term is added to the phonons, so the splitting of longitudinal from transverse optical modes is missing at Γ and rough near it. A shell ends at the widest gap in its distances that begins within 1.35 times the shortest. For loose contacts a small change of structure can move that end far, so their counts and means can't be compared between polymorphs. The Cl–O contacts stop at 3.206 Å, and the next is at 3.848 Å.
